# Simulated properties of Ba2AuF7, polymorph S3

The nominal charges in Ba2AuF7 are Ba +2, Au +3 and F -1. A structure search gave the polymorphs and their orderings their names. “The learned potential” is the interatomic potential of that search. Our DFT code, like VASP, is a plane-wave DFT code. These logs supplement a report on the compound, whose other calculations supply the inputs that aren't derived here.

S3, an ordered state, as relaxed in r²SCAN+rVV10 with no U, in fractional coordinates:
P1; a 5.365, b 6.612, c 27.881, α 83.3, β 85.0, γ 90.0
Ba 0.632 0.622 0.389
Ba 0.132 0.140 0.389
Ba 0.030 0.273 0.615
Ba 0.530 0.759 0.615
Ba 0.334 0.800 0.050
Ba 0.834 0.295 0.050
Ba 0.678 0.185 0.284
Ba 0.178 0.681 0.284
Ba 0.982 0.708 0.720
Ba 0.482 0.221 0.721
Ba 0.380 0.340 0.944
Ba 0.880 0.857 0.944
Au 0.580 0.195 0.505
Au 0.082 0.702 0.499
Au 0.256 0.241 0.167
Au 0.756 0.741 0.167
Au 0.931 0.282 0.832
Au 0.431 0.782 0.832
F 0.815 0.565 0.541
F 0.313 0.056 0.548
F 0.024 0.656 0.628
F 0.637 0.237 0.376
F 0.905 0.909 0.336
F 0.808 0.057 0.548
F 0.349 0.841 0.456
F 0.350 0.332 0.463
F 0.136 0.537 0.378
F 0.405 0.904 0.336
F 0.847 0.332 0.463
F 0.854 0.841 0.456
F 0.525 0.363 0.627
F 0.312 0.565 0.541
F 0.481 0.587 0.204
F 0.982 0.360 0.204
F 0.682 0.562 0.298
F 0.178 0.432 0.112
F 0.875 0.245 0.956
F 0.334 0.049 0.221
F 0.830 0.919 0.036
F 0.529 0.122 0.130
F 0.678 0.602 0.112
F 0.030 0.895 0.130
F 0.606 0.570 0.997
F 0.330 0.190 0.035
F 0.182 0.291 0.298
F 0.834 0.880 0.221
F 0.166 0.650 0.877
F 0.663 0.131 0.871
F 0.375 0.944 0.956
F 0.988 0.322 0.708
F 0.257 0.991 0.668
F 0.165 0.132 0.871
F 0.696 0.914 0.788
F 0.697 0.432 0.793
F 0.488 0.615 0.707
F 0.756 0.991 0.667
F 0.200 0.433 0.793
F 0.207 0.914 0.788
F 0.107 0.575 0.997
F 0.656 0.649 0.877
Ba has 9 or 10 F at 2.56–2.96 Å; Au has 4 F at 1.93–1.94 Å.
By those neighbours, the Ba polyhedra share corners, edges and faces with one another and form sheets; no two Au share an anion. All the bonds between cations and anions together form a three-dimensional network.

A calculation below may use another cell or other axes, or relax the structure again.

## Magnetism of Ba2AuF7, polymorph S3

These runs look for the magnetic ground state. They fix a Hubbard U, try several fillings of the open shells, and go on to compare spin orders where there are any to compare.

Starting structure, polymorph S3, as r²SCAN+rVV10 relaxed it
atoms  volume (Å³ an atom)
60     16.308

Our DFT code, linear response in r²SCAN+U, polymorph S3, in a first state, with U in = Au 4.0 eV, cell repeated 1×1×1
Crystal: 60 atoms, lattice volume = 978.501 Å³
Au (atom 54 and its equivalents): n₀ = 8.8573, χ₀ = -0.1168 eV⁻¹, χ = -0.0839 eV⁻¹, U = 3.364 eV
Au (atom 55 and its equivalents): n₀ = 8.8576, χ₀ = -0.1168 eV⁻¹, χ = -0.0839 eV⁻¹, U = 3.363 eV
Au (atom 56 and its equivalents): n₀ = 8.8513, χ₀ = -0.1173 eV⁻¹, χ = -0.0843 eV⁻¹, U = 3.339 eV
Au (atom 57 and its equivalents): n₀ = 8.8514, χ₀ = -0.1174 eV⁻¹, χ = -0.0843 eV⁻¹, U = 3.340 eV
Au (atom 58 and its equivalents): n₀ = 8.8641, χ₀ = -0.1169 eV⁻¹, χ = -0.0839 eV⁻¹, U = 3.368 eV
Au (atom 59 and its equivalents): n₀ = 8.8503, χ₀ = -0.1167 eV⁻¹, χ = -0.0838 eV⁻¹, U = 3.367 eV

U by element, polymorph S3. The U used comes from the state before the last search, as the mean over that element's sites, and the last column is how far it moves when recalculated in that search's lowest state
element  U used (eV)  from             change (eV)
Au       3.36         linear response  no usable value

Occupation-matrix control in r²SCAN+U, polymorph S3, Au with 8 electrons: 12 of 12 starts converged, and the lowest 12 end within 1 meV an ion of each other
above lowest (eV an ion)  gap (eV)  moments (μB)
0.0000                    2.10      Au |m| 0.00 to 0.00

Our DFT code, U-ramping in r²SCAN+U, polymorph S3 (some columns)
ramp step   1: up U = 0.0000 eV  F+E_penalty+E_count = -184624.34962554 eV  (n_scf = 20, accepted)
ramp step   2: up U = 0.2500 eV  F+E_penalty+E_count = -184623.86166144 eV  (n_scf = 9, accepted)
ramp step   3: up U = 0.5000 eV  F+E_penalty+E_count = -184623.37567022 eV  (n_scf = 9, accepted)
ramp step   4: up U = 1.0000 eV  F+E_penalty+E_count = -184622.40943387 eV  (n_scf = 9, accepted)
ramp step   5: up U = 1.5000 eV  F+E_penalty+E_count = -184621.45057876 eV  (n_scf = 9, accepted)
ramp step   6: up U = 2.2500 eV  F+E_penalty+E_count = -184620.02542698 eV  (n_scf = 10, accepted)
ramp step   7: up U = 3.0000 eV  F+E_penalty+E_count = -184618.61510668 eV  (n_scf = 9, accepted)
ramp step   8: up U = 3.3600 eV  F+E_penalty+E_count = -184617.94313003 eV  (n_scf = 9, accepted)

The routes to the ground state at that U, polymorph S3. Each is named for its start, which the run is free to leave. The fillings tried have the nominal charge's count of electrons, or one within an electron of it. Where none of them beat the state that the search began with, an element's lowest filling is that state's
route                          E (eV)         gap (eV)  moments (μB)
lowest of all                  -184617.94313  2.104     Au +0.00,+0.00,+0.00,+0.00,+0.00,+0.00
each element's lowest filling  -184617.94312  2.104     Au +0.00,+0.00,+0.00,+0.00,+0.00,+0.00
Our code's search              -184617.94313  2.103     Au +0.00,+0.00,+0.00,+0.00,+0.00,+0.00
U-ramping                      -184617.94313  2.104     Au -0.00,-0.00,-0.00,-0.00,-0.00,-0.00

### Limits

An order is the lowest only among the collinear ones that were tried, and on the one state of the open shells that they started from. Any temperature is for classical spins with fitted couplings. For an open f shell that isn't half filled, those leave out the shell's large anisotropy, and the temperature is no prediction.

## Thermal expansion and heat capacity of polymorph S3

The phonons here are calculated in the learned interatomic potential that was used for the structure search.

A harmonic crystal doesn't expand. A real one does because its frequencies change with strain, so that straining it can lower the phonons' free energy at the cost of some elastic energy. Two routes are taken. The first expands to first order about the static structure, which gives every direction. The second finds the least of the free energy over several volumes, which also gives the bulk modulus against temperature, but it keeps the static shape of the cell at each volume. Neither includes the change of frequency that the phonons' own amplitudes bring.

### Polymorph S3

The structure (P1, 60 atoms) was taken from DFT and relaxed again in the learned potential, since phonons need a structure at rest in the forces that are used. Its volume went from 16.308 to 16.301 Å³ per atom, a change of 0.0%, and the furthest that an atom moved within the cell was 0.066 Å. The conventional cell is then a = 5.355, b = 6.611 and c = 27.935 Å, with α = 83.2°, β = 84.9° and γ = 90.0°.

The force constants come from moving each of the 60 atoms of the primitive cell by ±0.02 Å along three axes, in a supercell of 660 atoms whose shortest repeat is 20.5 Å. On a mesh of 12×10×2 wave vectors, which avoids Γ, the frequencies reach 19.66 THz and average 6.96 THz. The lowest is 0.08 THz, so none is imaginary.

The mesh's modes are spread as follows, per atom of the crystal. Each mode is divided among the elements by their shares of its kinetic energy.

| Frequency (THz) | All | F | Ba | Au |
| --- | --- | --- | --- | --- |
| 0.00 to 0.66 | 0.0078 | 0.0017 | 0.0035 | 0.0026 |
| 0.66 to 1.31 | 0.0761 | 0.0183 | 0.0232 | 0.0346 |
| 1.31 to 1.97 | 0.2251 | 0.0607 | 0.0545 | 0.1099 |
| 1.97 to 2.62 | 0.2494 | 0.0591 | 0.1269 | 0.0635 |
| 2.62 to 3.28 | 0.2032 | 0.0545 | 0.1340 | 0.0147 |
| 3.28 to 3.93 | 0.2096 | 0.1062 | 0.1000 | 0.0034 |
| 3.93 to 4.59 | 0.1982 | 0.1151 | 0.0810 | 0.0020 |
| 4.59 to 5.24 | 0.1393 | 0.1174 | 0.0211 | 0.0009 |
| 5.24 to 5.90 | 0.1325 | 0.1114 | 0.0198 | 0.0012 |
| 5.90 to 6.55 | 0.1715 | 0.1580 | 0.0109 | 0.0026 |
| 6.55 to 7.21 | 0.2315 | 0.2202 | 0.0069 | 0.0045 |
| 7.21 to 7.86 | 0.2399 | 0.2241 | 0.0049 | 0.0109 |
| 7.86 to 8.52 | 0.2193 | 0.2069 | 0.0031 | 0.0093 |
| 8.52 to 9.18 | 0.1151 | 0.1083 | 0.0020 | 0.0048 |
| 9.18 to 9.83 | 0.0668 | 0.0628 | 0.0036 | 0.0004 |
| 9.83 to 10.49 | 0.0793 | 0.0757 | 0.0034 | 0.0002 |
| 10.49 to 11.14 | 0.0336 | 0.0327 | 0.0009 | 0.0000 |
| 11.14 to 11.80 | 0.0017 | 0.0016 | 0.0000 | 0.0000 |
| 16.38 to 17.04 | 0.0703 | 0.0698 | 0.0000 | 0.0004 |
| 17.04 to 17.70 | 0.0654 | 0.0613 | 0.0000 | 0.0041 |
| 17.70 to 18.35 | 0.1724 | 0.1560 | 0.0001 | 0.0163 |
| 18.35 to 19.01 | 0.0753 | 0.0643 | 0.0001 | 0.0109 |
| 19.01 to 19.66 | 0.0167 | 0.0140 | 0.0000 | 0.0026 |

#### Heat capacity and entropy

With x = hν/kT, a mode adds k·x²eˣ/(eˣ − 1)² to the heat capacity, k[x/(eˣ − 1) − ln(1 − e⁻ˣ)] to the entropy, and hν/2 + kT ln(1 − e⁻ˣ) to the free energy. These are averaged over the mesh, and given per atom. The mean square frequency is 72.83 THz², which corresponds to a Debye temperature of (h/k)·√(5⟨ν²⟩/3) = 529 K.

| T (K) | Free energy (meV) | Energy (meV) | Entropy (k) | Cv (k) | Cv (J/(g K)) |
| --- | --- | --- | --- | --- | --- |
| 0 | 43.19 | 43.19 | 0.0000 | 0.0000 | 0.0000 |
| 30 | 43.07 | 43.50 | 0.1668 | 0.3678 | 0.0506 |
| 40 | 42.87 | 43.90 | 0.3010 | 0.5743 | 0.0790 |
| 50 | 42.54 | 44.49 | 0.4508 | 0.7740 | 0.1064 |
| 75 | 41.14 | 46.65 | 0.8525 | 1.2242 | 0.1683 |
| 100 | 38.87 | 49.69 | 1.2559 | 1.5807 | 0.2174 |
| 125 | 35.75 | 53.40 | 1.6389 | 1.8491 | 0.2543 |
| 150 | 31.83 | 57.61 | 1.9948 | 2.0522 | 0.2822 |
| 200 | 21.83 | 67.11 | 2.6268 | 2.3330 | 0.3208 |
| 250 | 9.32 | 77.57 | 3.1681 | 2.5121 | 0.3455 |
| 300 | −5.36 | 88.67 | 3.6373 | 2.6313 | 0.3619 |
| 350 | −21.94 | 100.19 | 4.0495 | 2.7136 | 0.3732 |
| 400 | −40.19 | 112.02 | 4.4158 | 2.7721 | 0.3812 |
| 450 | −59.94 | 124.06 | 4.7449 | 2.8149 | 0.3871 |
| 500 | −81.04 | 136.26 | 5.0433 | 2.8469 | 0.3915 |
| 600 | −126.81 | 161.00 | 5.5665 | 2.8907 | 0.3975 |
| 700 | −176.76 | 186.04 | 6.0143 | 2.9183 | 0.4013 |
| 800 | −230.31 | 211.27 | 6.4053 | 2.9367 | 0.4039 |
| 900 | −287.03 | 236.63 | 6.7520 | 2.9496 | 0.4056 |
| 1000 | −346.57 | 262.09 | 7.0633 | 2.9589 | 0.4069 |

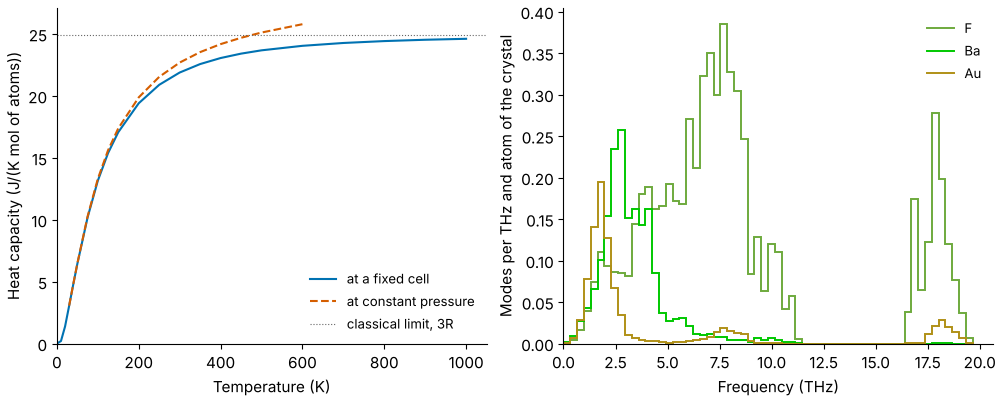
The lattice's heat capacity in S3 (left), and the density of the phonons from which it comes, divided among the elements by their shares of each mode's kinetic energy (right). The curve at constant pressure ends before the strain from warming passes 1.7% in the mean or 3% in one direction.

#### Stiffness

The cell was strained by ±0.6% in each of the six Voigt directions, with shears as engineering strains, and its atoms were relaxed each time. x, y and z are the Cartesian axes in which the conventional cell's unit vectors are a = (−1.000, 0.000, 0.000), b = (0.000, 1.000, 0.000), c = (−0.089, 0.119, −0.989). Stresses are in GPa, and positive in tension.

| Strain | xx | yy | zz | yz | xz | xy | Energy (meV/atom) | Largest shift (Å) |
| --- | --- | --- | --- | --- | --- | --- | --- | --- |
| +xx | 0.470 | 0.200 | 0.176 | 0.000 | −0.008 | 0.000 | 0.146 | 0.016 |
| −xx | −0.507 | −0.212 | −0.185 | −0.001 | 0.007 | −0.001 | 0.154 | 0.016 |
| +yy | 0.201 | 0.402 | 0.184 | 0.002 | −0.003 | −0.003 | 0.124 | 0.033 |
| −yy | −0.212 | −0.424 | −0.201 | −0.013 | 0.003 | 0.000 | 0.129 | 0.019 |
| +zz | 0.176 | 0.184 | 0.375 | 0.015 | −0.020 | 0.000 | 0.115 | 0.029 |
| −zz | −0.185 | −0.202 | −0.389 | −0.023 | 0.021 | −0.001 | 0.119 | 0.028 |
| +yz | −0.001 | −0.006 | 0.008 | 0.074 | 0.000 | −0.007 | 0.024 | 0.037 |
| −yz | −0.002 | −0.019 | −0.027 | −0.086 | 0.001 | 0.004 | 0.027 | 0.033 |
| +xz | −0.007 | −0.004 | −0.022 | −0.002 | 0.132 | −0.009 | 0.041 | 0.017 |
| −xz | 0.008 | 0.002 | 0.020 | 0.000 | −0.133 | 0.008 | 0.041 | 0.017 |
| +xy | −0.001 | −0.004 | −0.001 | −0.005 | −0.008 | 0.164 | 0.051 | 0.008 |
| −xy | −0.001 | −0.002 | −0.001 | 0.003 | 0.009 | −0.165 | 0.051 | 0.006 |

Each column of the stiffness is the difference between two such stresses over 0.012. So C₁₁ = (0.470 − (−0.507))/0.012 = 81.4 GPa. Making the matrix symmetric and giving it the relaxed structure's symmetry changes no entry by more than 0.2 GPa.

| C (GPa) | xx | yy | zz | yz | xz | xy |
| --- | --- | --- | --- | --- | --- | --- |
| xx | 81.4 | 34.3 | 30.1 | 0.1 | −1.3 | 0.1 |
| yy | 34.3 | 68.9 | 32.1 | 1.1 | −0.5 | −0.2 |
| zz | 30.1 | 32.1 | 63.6 | 3.1 | −3.4 | 0.1 |
| yz | 0.1 | 1.1 | 3.1 | 13.3 | −0.1 | −0.8 |
| xz | −1.3 | −0.5 | −3.4 | −0.1 | 22.1 | −1.4 |
| xy | 0.1 | −0.2 | 0.1 | −0.8 | −1.4 | 27.4 |

Its least eigenvalue is 13.0 GPa, so it resists every strain. Its inverse is the compliance S, and one over the sum of S's upper left nine entries is the static bulk modulus under even pressure, 44.3 GPa.

#### Grüneisen parameters

The force constants were calculated again in each of the twelve strained cells. A mode with eigenvector e and angular frequency ω then has γᵢ = −⟨e|∂D/∂εᵢ|e⟩/(2ω²) = −∂ln ω/∂εᵢ, where D is the dynamical matrix, and its volume parameter is the mean of γ along x, y and z. The optical modes at Γ are these. Modes within 0.005 THz share their mean. No separate long-range electric term is added to the phonons, so the splitting of longitudinal from transverse optical modes is missing at Γ and rough near it.

| Mode | THz | Mostly | γ xx | γ yy | γ zz | γ volume |
| --- | --- | --- | --- | --- | --- | --- |
| 4 | 0.54 | Ba 60% | 0.90 | 12.25 | 8.67 | 7.27 |
| 5 | 0.66 | Ba 53% | −2.91 | 1.18 | −0.18 | −0.64 |
| 6 | 0.68 | Ba 51% | 0.61 | 3.00 | 3.52 | 2.38 |
| 7 | 0.69 | Au 40% | 0.61 | 3.00 | 3.52 | 2.38 |
| 8 | 1.04 | Ba 43% | 0.82 | 9.81 | 6.80 | 5.81 |
| 9 | 1.15 | Ba 46% | 1.21 | 3.08 | 3.39 | 2.56 |
| 10 | 1.26 | Ba 51% | 0.91 | 3.68 | 2.22 | 2.27 |
| 11 | 1.34 | Au 45% | −0.37 | 2.51 | 1.70 | 1.28 |
| 12 | 1.39 | Au 52% | 1.34 | 2.86 | 3.66 | 2.62 |
| 13 | 1.40 | Au 43% | 0.37 | 2.18 | 2.75 | 1.76 |
| 14 | 1.53 | Au 68% | 1.62 | 3.40 | 3.20 | 2.74 |
| 15 | 1.59 | Au 69% | 1.37 | 3.07 | 2.72 | 2.39 |
| 16 | 1.66 | Au 50% | 1.35 | 3.76 | 3.13 | 2.75 |
| 17 | 1.77 | Au 59% | 1.98 | 4.24 | 5.68 | 3.97 |
| 18 | 1.79 | Au 37% | 0.38 | 4.24 | 3.55 | 2.72 |
| 19 | 1.83 | Au 69% | 1.32 | 3.65 | 1.85 | 2.27 |
| 20 | 1.85 | F 78% | −2.21 | 14.32 | 1.53 | 4.54 |
| 21 | 1.90 | Au 74% | 3.85 | 7.22 | 4.12 | 5.06 |
| 22 | 1.92 | Au 68% | 1.32 | 3.50 | 1.58 | 2.13 |
| 23 | 2.16 | Au 64% | 2.22 | 3.75 | 1.39 | 2.45 |
| 24 | 2.17 | Au 64% | 1.40 | 2.89 | 2.55 | 2.28 |
| 25 | 2.21 | F 55% | 0.16 | 5.29 | 2.36 | 2.60 |
| 26 | 2.23 | F 58% | −0.14 | 7.11 | 0.72 | 2.56 |
| 27 | 2.29 | Au 47% | 0.93 | 3.46 | 2.15 | 2.18 |
| 28 | 2.32 | Au 49% | 1.30 | 2.58 | 2.49 | 2.12 |
| 29 | 2.35 | Au 46% | 1.22 | 2.65 | 2.17 | 2.01 |
| 30 | 2.43 | F 62% | 0.26 | 3.58 | 4.39 | 2.74 |
| 31 | 2.47 | F 64% | 0.72 | 3.37 | 4.78 | 2.96 |
| 32 | 2.57 | F 62% | 0.43 | 2.98 | 3.27 | 2.23 |
| 33 | 2.60 | Ba 87% | 0.44 | 2.13 | 1.37 | 1.31 |
| 34 | 2.61 | Ba 74% | 1.55 | 1.85 | 1.43 | 1.61 |
| 35 | 2.63 | Ba 83% | 1.35 | 1.93 | 1.36 | 1.55 |
| 36 | 2.66 | Ba 73% | 1.49 | 2.80 | 1.37 | 1.89 |
| 37 | 2.68 | Ba 54% | 1.49 | 2.69 | 2.35 | 2.18 |
| 38 | 2.72 | Ba 84% | 0.74 | 1.59 | 1.37 | 1.23 |
| 39 | 2.75 | Ba 75% | 1.16 | 2.04 | 1.94 | 1.71 |
| 40 | 2.77 | Ba 70% | 1.17 | 2.26 | 2.25 | 1.89 |
| 41 | 2.78 | Ba 80% | 0.33 | 1.06 | 1.04 | 0.81 |
| 42 | 2.82 | Ba 56% | 0.79 | 2.06 | 2.60 | 1.82 |
| 43 | 2.89 | Ba 64% | 0.79 | 2.14 | 1.16 | 1.36 |
| 44 | 2.95 | Ba 77% | 0.98 | 1.32 | 1.99 | 1.43 |
| 45 | 3.02 | F 75% | 1.56 | 3.21 | 3.65 | 2.81 |
| 46 | 3.04 | F 61% | 1.20 | 2.97 | 3.45 | 2.54 |
| 47 | 3.08 | F 85% | 1.59 | 1.95 | 1.87 | 1.81 |
| 48 | 3.19 | Ba 80% | 0.92 | 1.44 | 0.97 | 1.11 |
| 49 | 3.27 | Ba 86% | 1.36 | 0.76 | 1.19 | 1.10 |
| 50 | 3.28 | Ba 86% | 1.65 | 0.59 | 1.02 | 1.09 |
| 51 | 3.35 | Ba 54% | 5.11 | 1.91 | 1.15 | 2.72 |
| 52 | 3.40 | Ba 74% | 3.70 | 1.68 | 0.88 | 2.09 |
| 53 | 3.44 | Ba 52% | 2.15 | 2.24 | 2.37 | 2.26 |
| 54 | 3.51 | Ba 63% | 2.60 | 1.54 | 1.79 | 1.98 |
| 55 | 3.56 | Ba 91% | 1.59 | 1.44 | 0.77 | 1.27 |
| 56 | 3.68 | Ba 87% | 3.11 | 1.74 | 1.45 | 2.10 |
| 57 | 3.71 | F 69% | 7.46 | 2.25 | 1.12 | 3.61 |
| 58 | 3.74 | Ba 64% | 3.67 | 1.78 | 1.35 | 2.27 |
| 59 | 3.77 | Ba 54% | 3.71 | 1.94 | 1.58 | 2.41 |
| 60 | 3.95 | F 60% | 1.52 | 1.50 | 2.12 | 1.71 |
| 61 | 3.99 | F 83% | 1.57 | 2.14 | 2.25 | 1.99 |
| 62 | 4.07 | F 88% | 1.45 | 2.44 | 1.99 | 1.96 |
| 63 | 4.25 | F 54% | 1.64 | 1.41 | 1.92 | 1.66 |
| 64 | 4.30 | F 97% | 6.24 | 2.34 | 2.89 | 3.82 |
| 65 | 4.38 | F 70% | 2.47 | 1.40 | 1.89 | 1.92 |
| 66 | 4.40 | F 97% | 6.07 | 2.58 | 3.18 | 3.94 |
| 67 | 4.48 | Ba 74% | 0.85 | 0.91 | 1.74 | 1.17 |
| 68 | 4.57 | F 91% | 5.99 | 2.14 | 2.62 | 3.58 |
| 69 | 4.63 | Ba 79% | 0.88 | 0.66 | 1.16 | 0.90 |
| 70 | 4.68 | F 91% | 8.53 | 1.75 | 1.60 | 3.96 |
| 71 | 4.72 | Ba 89% | 1.07 | 1.59 | 0.97 | 1.21 |
| 72 | 4.79 | Ba 94% | 1.03 | 1.55 | 0.84 | 1.14 |
| 73 | 4.82 | Ba 88% | 1.32 | 1.44 | 0.88 | 1.21 |
| 74 | 4.83 | F 90% | 5.98 | 1.91 | 1.94 | 3.28 |
| 75 | 4.89 | F 94% | 5.61 | 2.05 | 2.30 | 3.32 |
| 76 | 4.92 | F 97% | 2.99 | 2.77 | 2.77 | 2.84 |
| 77 | 4.99 | F 93% | 2.92 | 1.09 | 1.28 | 1.76 |
| 78 | 4.99 | F 98% | 2.92 | 1.09 | 1.28 | 1.76 |
| 79 | 5.03 | F 98% | 5.62 | 1.25 | 1.13 | 2.67 |
| 80 | 5.11 | F 80% | 1.16 | 1.57 | 3.02 | 1.92 |
| 81 | 5.24 | F 89% | 0.57 | 1.00 | 1.44 | 1.00 |
| 82 | 5.28 | F 76% | 1.52 | 1.50 | 3.36 | 2.13 |
| 83 | 5.29 | F 98% | 3.58 | 1.71 | 2.34 | 2.55 |
| 84 | 5.38 | F 87% | 0.09 | 0.45 | 1.32 | 0.62 |
| 85 | 5.42 | F 83% | 0.20 | 0.46 | 1.68 | 0.78 |
| 86 | 5.45 | F 94% | 0.23 | 0.52 | 1.36 | 0.70 |
| 87 | 5.58 | F 91% | 0.14 | 0.39 | 1.69 | 0.74 |
| 88 | 5.91 | F 96% | 1.73 | 2.61 | 0.87 | 1.74 |
| 89 | 5.96 | F 96% | 1.71 | 2.78 | 1.09 | 1.86 |
| 90 | 5.98 | F 95% | 1.42 | 3.57 | 1.25 | 2.08 |
| 91 | 6.05 | F 94% | 0.14 | 1.29 | 0.26 | 0.56 |
| 92 | 6.14 | F 95% | 0.42 | 2.91 | 0.91 | 1.41 |
| 93 | 6.17 | F 96% | 0.69 | 2.70 | 0.86 | 1.42 |
| 94 | 6.18 | F 97% | 1.89 | 1.99 | 0.75 | 1.54 |
| 95 | 6.20 | F 97% | 1.29 | 2.41 | 0.76 | 1.49 |
| 96 | 6.25 | F 96% | 2.68 | 1.57 | 0.59 | 1.62 |
| 97 | 6.32 | F 97% | 2.90 | 1.18 | 0.61 | 1.56 |
| 98 | 6.41 | F 92% | 0.74 | 1.52 | 0.11 | 0.79 |
| 99 | 6.70 | F 96% | 0.14 | 0.66 | 0.98 | 0.59 |
| 100 | 6.71 | F 95% | −0.08 | 0.17 | 1.00 | 0.36 |
| 101 | 6.79 | F 99% | 0.56 | 1.04 | 1.18 | 0.92 |
| 102 | 6.81 | F 95% | −0.04 | 0.23 | 1.34 | 0.51 |
| 103 | 6.88 | F 90% | 0.29 | 1.02 | 1.18 | 0.83 |
| 104 | 6.91 | F 98% | 0.29 | 0.86 | 1.95 | 1.03 |
| 105 | 6.92 | F 88% | 0.54 | 1.55 | 1.11 | 1.07 |
| 106 | 6.93 | F 88% | 0.69 | 1.96 | 1.07 | 1.24 |
| 107 | 6.94 | F 97% | 0.23 | 0.81 | 1.91 | 0.99 |
| 108 | 7.03 | F 93% | 0.06 | 0.23 | 1.20 | 0.50 |
| 109 | 7.07 | F 88% | −0.07 | 0.10 | −0.05 | −0.01 |
| 110 | 7.19 | F 87% | 0.30 | 0.40 | 0.47 | 0.39 |
| 111 | 7.21 | F 96% | 0.23 | 0.07 | 0.71 | 0.34 |
| 112 | 7.25 | F 94% | −0.16 | 1.00 | 1.42 | 0.75 |
| 113 | 7.25 | F 97% | 0.06 | −0.11 | 0.65 | 0.20 |
| 114 | 7.30 | F 87% | 0.39 | 0.27 | 0.69 | 0.45 |
| 115 | 7.49 | F 92% | −0.37 | 0.71 | 1.15 | 0.50 |
| 116 | 7.49 | F 85% | 0.63 | 0.79 | 0.83 | 0.75 |
| 117 | 7.51 | F 88% | 0.47 | 1.26 | 0.73 | 0.82 |
| 118 | 7.55 | F 96% | 0.72 | 1.48 | 0.50 | 0.90 |
| 119 | 7.57 | F 98% | 0.54 | 1.60 | 0.78 | 0.97 |
| 120 | 7.64 | F 94% | 0.03 | 1.09 | 1.92 | 1.01 |
| 121 | 7.65 | F 98% | 0.34 | 0.94 | 0.93 | 0.74 |
| 122 | 7.73 | F 94% | 0.51 | 0.92 | 0.76 | 0.73 |
| 123 | 7.76 | F 93% | 0.92 | 0.87 | 0.74 | 0.84 |
| 124 | 7.83 | F 97% | 0.80 | 1.12 | 0.75 | 0.89 |
| 125 | 7.86 | F 93% | 0.95 | 0.97 | 0.67 | 0.86 |
| 126 | 7.87 | F 96% | 0.36 | 1.95 | 1.18 | 1.16 |
| 127 | 7.91 | F 97% | 0.73 | 2.24 | 0.69 | 1.22 |
| 128 | 7.92 | F 97% | 0.71 | 2.04 | 0.86 | 1.20 |
| 129 | 7.93 | F 98% | 1.01 | 1.22 | 0.55 | 0.93 |
| 130 | 7.94 | F 95% | 0.43 | 1.81 | 0.89 | 1.04 |
| 131 | 7.96 | F 97% | 0.83 | 1.32 | 0.53 | 0.89 |
| 132 | 8.00 | F 97% | 0.55 | 2.11 | 0.83 | 1.16 |
| 133 | 8.01 | F 97% | 0.56 | 2.09 | 0.86 | 1.17 |
| 134 | 8.16 | F 96% | 0.50 | 1.51 | 0.77 | 0.93 |
| 135 | 8.19 | F 97% | 0.61 | 1.41 | 0.73 | 0.92 |
| 136 | 8.24 | F 98% | 0.44 | 1.52 | 0.75 | 0.91 |
| 137 | 8.25 | F 96% | 0.50 | 1.06 | 0.74 | 0.77 |
| 138 | 8.26 | F 97% | 0.43 | 1.68 | 0.84 | 0.98 |
| 139 | 8.32 | F 97% | 0.70 | 1.11 | 0.89 | 0.90 |
| 140 | 8.41 | F 92% | 0.45 | 0.94 | 1.11 | 0.83 |
| 141 | 8.47 | F 90% | 0.72 | 0.57 | 0.75 | 0.68 |
| 142 | 8.49 | F 93% | 0.55 | 0.67 | 1.38 | 0.87 |
| 143 | 8.60 | F 93% | 0.54 | 0.82 | 1.43 | 0.93 |
| 144 | 8.68 | F 93% | 0.62 | 0.77 | 1.16 | 0.85 |
| 145 | 8.87 | F 92% | 1.35 | 0.38 | 0.23 | 0.65 |
| 146 | 8.94 | F 92% | 1.34 | 0.32 | 0.24 | 0.63 |
| 147 | 9.06 | F 93% | 1.45 | 0.25 | 0.36 | 0.68 |
| 148 | 9.31 | F 94% | 0.84 | 0.50 | 0.57 | 0.64 |
| 149 | 10.33 | F 99% | 0.81 | 1.61 | 0.50 | 0.97 |
| 150 | 10.34 | F 99% | 0.81 | 1.61 | 0.50 | 0.97 |
| 151 | 10.43 | F 99% | 0.55 | 1.59 | 0.57 | 0.90 |
| 152 | 10.73 | F 83% | 0.21 | 0.78 | 0.70 | 0.56 |
| 153 | 10.76 | F 83% | 0.16 | 0.61 | 0.74 | 0.51 |
| 154 | 10.86 | F 99% | 2.23 | 0.86 | 0.29 | 1.13 |
| 155 | 10.95 | F 99% | 1.98 | 0.83 | 0.38 | 1.06 |
| 156 | 10.95 | F 99% | 1.98 | 0.83 | 0.38 | 1.06 |
| 157 | 16.51 | F 100% | 0.26 | 0.00 | 0.23 | 0.16 |
| 158 | 16.69 | F 100% | 0.25 | 0.19 | 0.49 | 0.31 |
| 159 | 16.78 | F 100% | 0.26 | 0.14 | 0.43 | 0.28 |
| 160 | 16.81 | F 99% | 0.30 | 0.03 | 0.23 | 0.19 |
| 161 | 16.82 | F 99% | 0.31 | 0.04 | 0.23 | 0.19 |
| 162 | 17.25 | F 100% | 0.39 | 0.07 | 0.29 | 0.25 |
| 163 | 17.44 | F 82% | 0.26 | 0.26 | 0.58 | 0.36 |
| 164 | 17.60 | F 83% | 0.27 | 0.06 | 0.28 | 0.20 |
| 165 | 17.80 | F 98% | 0.24 | 0.16 | 0.37 | 0.26 |
| 166 | 17.81 | F 84% | 0.19 | 0.13 | 0.27 | 0.19 |
| 167 | 17.85 | F 100% | 0.27 | 0.19 | 0.37 | 0.27 |
| 168 | 17.89 | F 82% | 0.27 | 0.16 | 0.41 | 0.28 |
| 169 | 17.95 | F 99% | 0.49 | 0.09 | 0.21 | 0.27 |
| 170 | 17.97 | F 97% | 0.51 | 0.05 | 0.18 | 0.25 |
| 171 | 17.98 | F 84% | 0.33 | 0.08 | 0.31 | 0.24 |
| 172 | 18.06 | F 98% | 0.53 | 0.10 | 0.24 | 0.29 |
| 173 | 18.10 | F 83% | 0.29 | 0.07 | 0.28 | 0.21 |
| 174 | 18.26 | F 82% | 0.33 | 0.07 | 0.30 | 0.24 |
| 175 | 18.32 | F 100% | 0.59 | 0.11 | 0.26 | 0.32 |
| 176 | 18.36 | F 83% | 0.55 | 0.03 | 0.27 | 0.28 |
| 177 | 18.63 | F 87% | 0.59 | 0.04 | 0.29 | 0.31 |
| 178 | 18.78 | F 84% | 0.39 | 0.16 | 0.26 | 0.27 |
| 179 | 19.42 | F 84% | 0.43 | 0.14 | 0.19 | 0.25 |
| 180 | 19.58 | F 84% | 0.52 | 0.07 | 0.15 | 0.25 |

Over the whole mesh, with the branches numbered by frequency at each wave vector:

| Branch | Range (THz) | Mean γ | Its standard deviation | Heat capacity at 300 K (k) | Mostly |
| --- | --- | --- | --- | --- | --- |
| 1 | 0.08 to 1.26 | 3.05 | 1.53 | 0.990 | Au 47% |
| 2 | 0.22 to 1.32 | 2.47 | 1.09 | 0.998 | Au 48% |
| 3 | 0.44 to 1.36 | 2.48 | 0.95 | 0.997 | Au 49% |
| 4 | 0.49 to 1.40 | 2.57 | 0.90 | 0.997 | Au 47% |
| 5 | 0.50 to 1.45 | 2.68 | 0.94 | 0.997 | Au 48% |
| 6 | 0.79 to 1.49 | 2.69 | 0.79 | 0.996 | Au 47% |
| 7 | 0.82 to 1.62 | 3.43 | 1.58 | 0.996 | Au 41% |
| 8 | 0.89 to 1.68 | 3.03 | 0.75 | 0.995 | Au 45% |
| 9 | 1.06 to 1.71 | 2.77 | 0.85 | 0.995 | Au 46% |
| 10 | 1.21 to 1.75 | 2.53 | 0.69 | 0.995 | Au 48% |
| 11 | 1.40 to 1.82 | 2.73 | 0.62 | 0.994 | Au 48% |
| 12 | 1.45 to 1.86 | 2.65 | 0.58 | 0.994 | Au 51% |
| 13 | 1.51 to 1.88 | 2.52 | 0.55 | 0.994 | Au 50% |
| 14 | 1.55 to 1.92 | 2.49 | 0.54 | 0.993 | Au 50% |
| 15 | 1.60 to 1.94 | 2.53 | 0.58 | 0.993 | Au 50% |
| 16 | 1.67 to 1.97 | 2.48 | 0.62 | 0.993 | Au 49% |
| 17 | 1.74 to 2.00 | 2.38 | 0.52 | 0.992 | Au 43% |
| 18 | 1.77 to 2.06 | 2.30 | 0.58 | 0.992 | Au 44% |
| 19 | 1.81 to 2.08 | 2.32 | 0.57 | 0.992 | Au 41% |
| 20 | 1.84 to 2.12 | 2.38 | 0.76 | 0.992 | Au 38% |
| 21 | 1.88 to 2.20 | 2.40 | 0.75 | 0.991 | Au 37% |
| 22 | 1.91 to 2.26 | 2.15 | 0.53 | 0.991 | Ba 39% |
| 23 | 2.02 to 2.32 | 2.04 | 0.41 | 0.990 | Au 38% |
| 24 | 2.08 to 2.38 | 2.01 | 0.39 | 0.990 | Ba 41% |
| 25 | 2.10 to 2.42 | 2.03 | 0.42 | 0.990 | Ba 44% |
| 26 | 2.15 to 2.46 | 1.97 | 0.51 | 0.989 | Ba 46% |
| 27 | 2.20 to 2.50 | 1.93 | 0.34 | 0.989 | Ba 52% |
| 28 | 2.27 to 2.54 | 1.85 | 0.25 | 0.988 | Ba 57% |
| 29 | 2.29 to 2.58 | 1.86 | 0.27 | 0.988 | Ba 60% |
| 30 | 2.36 to 2.62 | 1.94 | 0.34 | 0.987 | Ba 61% |
| 31 | 2.39 to 2.66 | 1.92 | 0.31 | 0.987 | Ba 62% |
| 32 | 2.43 to 2.68 | 1.91 | 0.24 | 0.986 | Ba 62% |
| 33 | 2.47 to 2.74 | 1.83 | 0.22 | 0.986 | Ba 67% |
| 34 | 2.50 to 2.81 | 1.80 | 0.27 | 0.985 | Ba 68% |
| 35 | 2.53 to 2.89 | 1.80 | 0.24 | 0.985 | Ba 68% |
| 36 | 2.58 to 2.91 | 1.77 | 0.24 | 0.985 | Ba 69% |
| 37 | 2.62 to 2.98 | 1.80 | 0.25 | 0.984 | Ba 69% |
| 38 | 2.65 to 3.01 | 1.77 | 0.25 | 0.984 | Ba 69% |
| 39 | 2.71 to 3.20 | 1.92 | 0.24 | 0.983 | Ba 65% |
| 40 | 2.77 to 3.25 | 1.75 | 0.26 | 0.982 | Ba 69% |
| 41 | 2.79 to 3.29 | 1.73 | 0.26 | 0.982 | Ba 70% |
| 42 | 2.83 to 3.33 | 1.71 | 0.26 | 0.981 | Ba 65% |
| 43 | 2.86 to 3.38 | 1.79 | 0.28 | 0.980 | Ba 65% |
| 44 | 2.91 to 3.41 | 1.75 | 0.23 | 0.980 | Ba 66% |
| 45 | 3.03 to 3.54 | 2.09 | 0.30 | 0.978 | F 52% |
| 46 | 3.05 to 3.57 | 2.04 | 0.37 | 0.977 | F 52% |
| 47 | 3.11 to 3.61 | 1.87 | 0.30 | 0.976 | Ba 49% |
| 48 | 3.17 to 3.65 | 1.88 | 0.40 | 0.976 | Ba 51% |
| 49 | 3.21 to 3.67 | 1.86 | 0.37 | 0.975 | Ba 49% |
| 50 | 3.23 to 3.70 | 1.99 | 0.52 | 0.975 | F 49% |
| 51 | 3.27 to 3.80 | 1.90 | 0.34 | 0.974 | Ba 51% |
| 52 | 3.30 to 3.83 | 1.89 | 0.33 | 0.973 | Ba 51% |
| 53 | 3.32 to 3.88 | 1.96 | 0.29 | 0.973 | Ba 51% |
| 54 | 3.38 to 3.91 | 2.02 | 0.26 | 0.972 | F 49% |
| 55 | 3.49 to 3.95 | 2.10 | 0.30 | 0.971 | F 54% |
| 56 | 3.55 to 3.98 | 2.10 | 0.17 | 0.970 | Ba 52% |
| 57 | 3.62 to 4.08 | 2.14 | 0.26 | 0.969 | F 50% |
| 58 | 3.70 to 4.10 | 2.27 | 0.34 | 0.968 | F 56% |
| 59 | 3.74 to 4.12 | 2.19 | 0.29 | 0.968 | F 54% |
| 60 | 3.80 to 4.13 | 2.12 | 0.28 | 0.967 | F 54% |
| 61 | 3.85 to 4.16 | 2.07 | 0.22 | 0.966 | F 56% |
| 62 | 3.91 to 4.17 | 2.16 | 0.24 | 0.966 | F 58% |
| 63 | 3.94 to 4.27 | 2.00 | 0.33 | 0.964 | F 52% |
| 64 | 4.01 to 4.32 | 2.05 | 0.48 | 0.964 | F 51% |
| 65 | 4.05 to 4.43 | 2.09 | 0.51 | 0.963 | F 54% |
| 66 | 4.08 to 4.47 | 2.06 | 0.57 | 0.962 | F 54% |
| 67 | 4.12 to 4.53 | 2.12 | 0.47 | 0.961 | F 58% |
| 68 | 4.14 to 4.58 | 2.30 | 0.45 | 0.960 | F 67% |
| 69 | 4.22 to 4.76 | 2.41 | 0.54 | 0.958 | F 67% |
| 70 | 4.26 to 4.79 | 2.48 | 0.55 | 0.957 | F 70% |
| 71 | 4.36 to 4.85 | 2.53 | 0.47 | 0.956 | F 76% |
| 72 | 4.39 to 4.99 | 2.62 | 0.42 | 0.954 | F 80% |
| 73 | 4.48 to 5.13 | 2.58 | 0.44 | 0.952 | F 80% |
| 74 | 4.69 to 5.14 | 2.64 | 0.42 | 0.951 | F 85% |
| 75 | 4.74 to 5.33 | 2.70 | 0.41 | 0.949 | F 89% |
| 76 | 4.78 to 5.35 | 2.55 | 0.38 | 0.948 | F 89% |
| 77 | 4.84 to 5.41 | 2.40 | 0.25 | 0.947 | F 88% |
| 78 | 4.93 to 5.49 | 2.11 | 0.46 | 0.945 | F 87% |
| 79 | 5.05 to 5.58 | 1.80 | 0.73 | 0.943 | F 85% |
| 80 | 5.09 to 5.61 | 1.52 | 0.83 | 0.942 | F 84% |
| 81 | 5.18 to 5.65 | 1.48 | 0.69 | 0.940 | F 84% |
| 82 | 5.26 to 5.71 | 1.04 | 0.48 | 0.938 | F 82% |
| 83 | 5.31 to 5.73 | 0.96 | 0.43 | 0.937 | F 83% |
| 84 | 5.40 to 5.78 | 1.04 | 0.26 | 0.935 | F 83% |
| 85 | 5.43 to 6.06 | 1.23 | 0.44 | 0.932 | F 86% |
| 86 | 5.49 to 6.08 | 1.28 | 0.38 | 0.931 | F 88% |
| 87 | 5.57 to 6.12 | 1.26 | 0.35 | 0.930 | F 87% |
| 88 | 5.86 to 6.14 | 1.41 | 0.19 | 0.928 | F 91% |
| 89 | 5.92 to 6.20 | 1.38 | 0.24 | 0.926 | F 90% |
| 90 | 5.95 to 6.24 | 1.53 | 0.29 | 0.925 | F 92% |
| 91 | 6.02 to 6.43 | 1.25 | 0.38 | 0.923 | F 92% |
| 92 | 6.09 to 6.48 | 1.36 | 0.32 | 0.922 | F 94% |
| 93 | 6.11 to 6.56 | 1.41 | 0.28 | 0.920 | F 94% |
| 94 | 6.17 to 6.64 | 1.26 | 0.27 | 0.919 | F 93% |
| 95 | 6.22 to 6.66 | 0.96 | 0.21 | 0.917 | F 93% |
| 96 | 6.24 to 6.74 | 1.02 | 0.25 | 0.915 | F 94% |
| 97 | 6.26 to 6.77 | 1.08 | 0.25 | 0.914 | F 94% |
| 98 | 6.30 to 6.80 | 0.99 | 0.21 | 0.913 | F 93% |
| 99 | 6.31 to 6.86 | 0.71 | 0.26 | 0.910 | F 95% |
| 100 | 6.47 to 6.88 | 0.69 | 0.21 | 0.909 | F 95% |
| 101 | 6.49 to 6.90 | 0.74 | 0.20 | 0.908 | F 95% |
| 102 | 6.69 to 6.93 | 0.74 | 0.17 | 0.907 | F 96% |
| 103 | 6.72 to 6.97 | 0.76 | 0.16 | 0.906 | F 95% |
| 104 | 6.78 to 7.02 | 0.76 | 0.18 | 0.905 | F 95% |
| 105 | 6.83 to 7.07 | 0.81 | 0.15 | 0.904 | F 95% |
| 106 | 6.86 to 7.09 | 0.86 | 0.13 | 0.903 | F 95% |
| 107 | 6.89 to 7.13 | 0.82 | 0.15 | 0.902 | F 95% |
| 108 | 6.92 to 7.17 | 0.82 | 0.16 | 0.900 | F 95% |
| 109 | 6.94 to 7.21 | 0.80 | 0.25 | 0.899 | F 94% |
| 110 | 7.03 to 7.25 | 0.85 | 0.23 | 0.898 | F 94% |
| 111 | 7.11 to 7.30 | 0.83 | 0.19 | 0.897 | F 95% |
| 112 | 7.15 to 7.34 | 0.83 | 0.20 | 0.895 | F 95% |
| 113 | 7.19 to 7.43 | 0.76 | 0.20 | 0.893 | F 93% |
| 114 | 7.26 to 7.47 | 0.82 | 0.19 | 0.892 | F 92% |
| 115 | 7.33 to 7.51 | 0.81 | 0.14 | 0.890 | F 93% |
| 116 | 7.40 to 7.62 | 0.82 | 0.17 | 0.889 | F 93% |
| 117 | 7.48 to 7.67 | 0.87 | 0.12 | 0.888 | F 93% |
| 118 | 7.50 to 7.70 | 0.88 | 0.14 | 0.886 | F 94% |
| 119 | 7.55 to 7.75 | 0.84 | 0.11 | 0.885 | F 93% |
| 120 | 7.57 to 7.78 | 0.81 | 0.11 | 0.884 | F 94% |
| 121 | 7.61 to 7.80 | 0.83 | 0.06 | 0.882 | F 94% |
| 122 | 7.66 to 7.86 | 0.82 | 0.07 | 0.881 | F 93% |
| 123 | 7.70 to 7.89 | 0.82 | 0.09 | 0.881 | F 93% |
| 124 | 7.74 to 7.91 | 0.80 | 0.08 | 0.880 | F 94% |
| 125 | 7.78 to 7.95 | 0.78 | 0.10 | 0.879 | F 94% |
| 126 | 7.81 to 7.99 | 0.83 | 0.10 | 0.877 | F 93% |
| 127 | 7.83 to 8.07 | 0.90 | 0.22 | 0.876 | F 94% |
| 128 | 7.86 to 8.09 | 0.89 | 0.21 | 0.875 | F 95% |
| 129 | 7.90 to 8.11 | 0.86 | 0.21 | 0.874 | F 94% |
| 130 | 7.93 to 8.18 | 0.80 | 0.11 | 0.872 | F 94% |
| 131 | 7.98 to 8.25 | 0.83 | 0.08 | 0.871 | F 94% |
| 132 | 8.00 to 8.29 | 0.79 | 0.12 | 0.869 | F 95% |
| 133 | 8.01 to 8.33 | 0.80 | 0.12 | 0.868 | F 95% |
| 134 | 8.16 to 8.41 | 0.77 | 0.12 | 0.866 | F 95% |
| 135 | 8.20 to 8.45 | 0.79 | 0.12 | 0.864 | F 95% |
| 136 | 8.23 to 8.50 | 0.81 | 0.12 | 0.863 | F 95% |
| 137 | 8.25 to 8.55 | 0.86 | 0.09 | 0.861 | F 94% |
| 138 | 8.29 to 8.61 | 0.85 | 0.07 | 0.860 | F 94% |
| 139 | 8.32 to 8.74 | 0.88 | 0.07 | 0.858 | F 95% |
| 140 | 8.41 to 8.77 | 0.86 | 0.06 | 0.856 | F 95% |
| 141 | 8.49 to 8.80 | 0.83 | 0.10 | 0.854 | F 94% |
| 142 | 8.52 to 8.86 | 0.85 | 0.11 | 0.853 | F 94% |
| 143 | 8.56 to 9.00 | 0.82 | 0.12 | 0.851 | F 95% |
| 144 | 8.64 to 9.02 | 0.80 | 0.11 | 0.849 | F 95% |
| 145 | 8.74 to 9.40 | 0.87 | 0.14 | 0.840 | F 94% |
| 146 | 8.81 to 9.44 | 0.86 | 0.14 | 0.838 | F 94% |
| 147 | 8.89 to 9.50 | 0.87 | 0.13 | 0.836 | F 94% |
| 148 | 9.28 to 10.03 | 0.91 | 0.14 | 0.827 | F 93% |
| 149 | 9.40 to 10.21 | 0.89 | 0.15 | 0.821 | F 92% |
| 150 | 9.41 to 10.33 | 0.94 | 0.13 | 0.816 | F 92% |
| 151 | 9.86 to 10.42 | 0.94 | 0.06 | 0.807 | F 96% |
| 152 | 9.90 to 10.51 | 0.92 | 0.06 | 0.806 | F 96% |
| 153 | 9.93 to 10.84 | 0.89 | 0.08 | 0.803 | F 95% |
| 154 | 10.05 to 11.13 | 1.00 | 0.06 | 0.791 | F 98% |
| 155 | 10.07 to 11.17 | 0.98 | 0.05 | 0.789 | F 98% |
| 156 | 10.09 to 11.18 | 0.95 | 0.07 | 0.788 | F 97% |
| 157 | 16.51 to 16.79 | 0.22 | 0.06 | 0.571 | F 100% |
| 158 | 16.69 to 16.81 | 0.30 | 0.02 | 0.568 | F 100% |
| 159 | 16.74 to 16.93 | 0.27 | 0.03 | 0.566 | F 100% |
| 160 | 16.82 to 17.23 | 0.22 | 0.02 | 0.559 | F 98% |
| 161 | 16.83 to 17.26 | 0.23 | 0.03 | 0.558 | F 99% |
| 162 | 17.25 to 17.57 | 0.26 | 0.03 | 0.544 | F 99% |
| 163 | 17.45 to 17.70 | 0.27 | 0.07 | 0.538 | F 88% |
| 164 | 17.61 to 17.73 | 0.23 | 0.04 | 0.535 | F 91% |
| 165 | 17.65 to 17.78 | 0.22 | 0.02 | 0.533 | F 94% |
| 166 | 17.67 to 17.84 | 0.25 | 0.05 | 0.532 | F 93% |
| 167 | 17.70 to 17.91 | 0.26 | 0.04 | 0.530 | F 93% |
| 168 | 17.71 to 17.98 | 0.26 | 0.03 | 0.528 | F 93% |
| 169 | 17.73 to 18.04 | 0.26 | 0.03 | 0.526 | F 90% |
| 170 | 17.79 to 18.06 | 0.27 | 0.05 | 0.524 | F 91% |
| 171 | 17.97 to 18.13 | 0.25 | 0.03 | 0.521 | F 90% |
| 172 | 18.02 to 18.22 | 0.26 | 0.04 | 0.518 | F 87% |
| 173 | 18.12 to 18.36 | 0.25 | 0.02 | 0.515 | F 88% |
| 174 | 18.16 to 18.41 | 0.26 | 0.02 | 0.513 | F 87% |
| 175 | 18.22 to 18.47 | 0.25 | 0.02 | 0.511 | F 86% |
| 176 | 18.28 to 18.55 | 0.26 | 0.03 | 0.507 | F 86% |
| 177 | 18.44 to 18.68 | 0.28 | 0.02 | 0.503 | F 86% |
| 178 | 18.63 to 18.87 | 0.29 | 0.01 | 0.497 | F 85% |
| 179 | 18.70 to 19.26 | 0.29 | 0.01 | 0.490 | F 85% |
| 180 | 18.80 to 19.66 | 0.30 | 0.03 | 0.484 | F 84% |

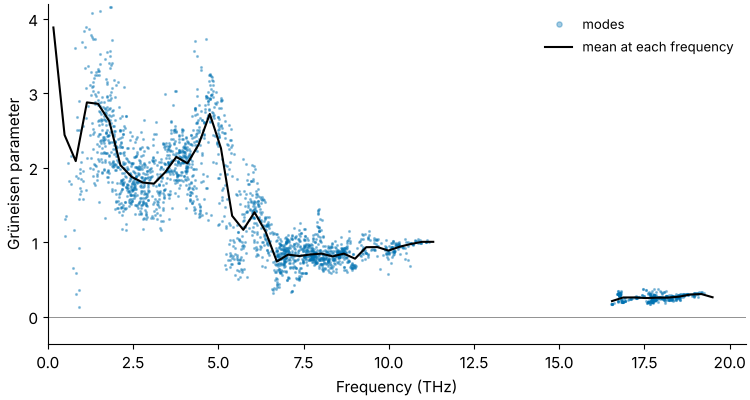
The volume Grüneisen parameters of 2,500 modes of S3 picked at random from the mesh, of which 19 lie outside the plot. A positive one softens as the crystal swells. Modes with a negative one hold 0.0% of the heat capacity at 300 K.

#### Expansion to first order

Warming at a fixed cell builds up a thermal pressure, positive in compression, whose slope with temperature is Σ c·γᵢ/V over the modes, where c is a mode's heat capacity. Letting the cell yield turns that into α = S·Σ c·γ/V. At 300 K, Cv = 2.6313 k per atom and V = 16.301 Å³ per atom, so Cv/V = 2.2287 MPa/K.

| Direction | γ, weighted by heat capacity | Thermal pressure's slope (MPa/K) | α (10⁻⁶/K) |
| --- | --- | --- | --- |
| xx | 1.427 | 3.179 | 14.38 |
| yy | 1.767 | 3.938 | 41.26 |
| zz | 1.315 | 2.932 | 19.69 |
| yz | −0.112 | −0.250 | −27.10 |
| xz | −0.059 | −0.132 | −1.52 |
| xy | −0.020 | −0.045 | −2.31 |

The first three add up to a volume coefficient of 75.3×10⁻⁶/K, and the shears are engineering strains. The tensor's principal values are 12.4, 15.1, 47.8×10⁻⁶/K. Zero-point motion alone swells the static cell by 0.88% in volume. The heat capacity at constant pressure adds T·V·α·C·α, which is 0.0967 k per atom at 300 K.

| T (K) | γ = αBV/Cv | α along a (10⁻⁶/K) | along b | along c | α volume | Volume over the static one (%) | Cp (J/(K mol of atoms)) |
| --- | --- | --- | --- | --- | --- | --- | --- |
| 30 | 2.373 | −1.21 | 15.76 | 3.50 | 16.68 | 0.896 | 3.064 |
| 40 | 2.258 | 0.32 | 20.38 | 5.89 | 24.79 | 0.917 | 4.790 |
| 50 | 2.161 | 2.23 | 23.63 | 8.22 | 31.96 | 0.946 | 6.464 |
| 75 | 1.959 | 6.36 | 29.12 | 13.00 | 45.84 | 1.044 | 10.258 |
| 100 | 1.824 | 8.98 | 32.86 | 16.20 | 55.12 | 1.171 | 13.292 |
| 125 | 1.735 | 10.62 | 35.47 | 18.30 | 61.31 | 1.317 | 15.601 |
| 150 | 1.671 | 11.71 | 37.29 | 19.72 | 65.55 | 1.476 | 17.372 |
| 200 | 1.586 | 13.07 | 39.46 | 21.45 | 70.72 | 1.818 | 19.874 |
| 250 | 1.533 | 13.87 | 40.60 | 22.42 | 73.59 | 2.179 | 21.528 |
| 300 | 1.498 | 14.38 | 41.25 | 23.03 | 75.33 | 2.552 | 22.682 |
| 350 | 1.474 | 14.73 | 41.65 | 23.42 | 76.46 | 2.932 | 23.526 |
| 400 | 1.458 | 14.97 | 41.91 | 23.70 | 77.23 | 3.316 | 24.171 |
| 450 | 1.446 | 15.14 | 42.09 | 23.89 | 77.78 | 3.704 | 24.684 |
| 500 | 1.437 | 15.27 | 42.21 | 24.04 | 78.18 | 4.094 | 25.107 |
| 600 | 1.425 | 15.45 | 42.38 | 24.23 | 78.71 | 4.878 | 25.780 |

Under 30 K the mesh is too coarse for the few modes that count. By 700 K the strain from warming has passed 1.7% in the mean or 3% in one direction, and a theory of first order gives no value.

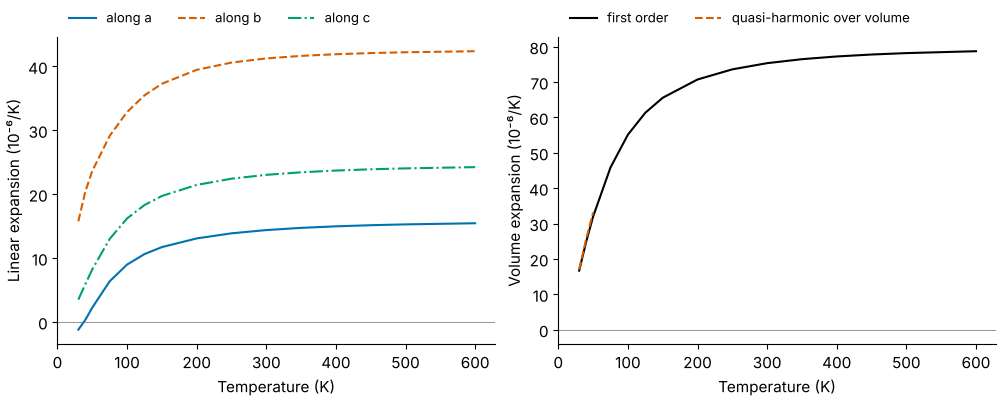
The coefficients of thermal expansion of S3, along the conventional cell's axes to first order (left) and of its volume (right). The first-order curves end before the strain from warming passes 1.7% in the mean or 3% in one direction. The quasi-harmonic curve ends where its least free energy leaves the volumes in the fit, or at 1,000 K.

#### The quasi-harmonic approximation over volume

At each of these volumes the cell's shape and the atoms were relaxed in the static potential, and the phonons were calculated again. Energies are in meV per atom, the static one being measured from the static minimum.

| Change (%) | Volume (Å³/atom) | Static energy | Static pressure (GPa) | Lowest mode (THz) | Mean (THz) | Phonons' free energy at 0 K | 300 K | 600 K | 900 K | In the fit |
| --- | --- | --- | --- | --- | --- | --- | --- | --- | --- | --- |
| −3.5 | 15.730 | 3.03 | 1.780 | 0.12 | 7.196 | 44.64 | −1.49 | −119.46 | −276.11 | yes |
| −2.0 | 15.975 | 0.95 | 0.959 | 0.11 | 7.093 | 44.00 | −3.13 | −122.57 | −280.73 | yes |
| −1.0 | 16.138 | 0.23 | 0.461 | 0.11 | 7.027 | 43.59 | −4.24 | −124.68 | −283.85 | yes |
| 0.0 | 16.301 | 0.00 | 0.000 | 0.08 | 6.962 | 43.19 | −5.36 | −126.81 | −287.02 | yes |
| 1.0 | 16.464 | 0.22 | −0.426 | 0.07 | 6.900 | 42.81 | −6.47 | −128.93 | −290.17 | yes |
| 2.0 | 16.627 | 0.85 | −0.817 | 0.02i | 6.845 | 42.46 | −7.43 | −130.75 | −292.88 | no |
| 3.5 | 16.871 | 2.51 | −1.349 | 0.01 | 6.763 | 41.95 | −8.92 | −133.62 | −297.14 | no |
| 5.0 | 17.116 | 4.94 | −1.825 | 0.09i | 6.681 | 41.45 | −10.57 | −136.79 | −301.86 | no |
| 7.0 | 17.442 | 8.06 | −2.053 | 0.02 | 6.623 | 41.09 | −11.76 | −139.12 | −305.34 | no |
| 9.5 | 17.849 | 14.12 | −2.696 | 0.03i | 6.501 | 40.33 | −14.44 | −144.31 | −313.09 | no |

Modes that are imaginary or under 0.1 THz are left out of the sums, and take their entropy with them. So the fit uses the longest run of volumes round the static one in which a real lowest mode keeps a third of its frequency, the share that is left out changes by under 0.05%, the cell relaxed, and the results lie on smooth curves.

The static energy is fitted by a third-order Birch–Murnaghan curve, which gives the calculated pressures within 0.01 GPa, and the phonons' free energy by a parabola, which misses it at 300 K by at most 0.008 meV per atom. Their sum F is least at the equilibrium volume. There B = V·∂²F/∂V², α = (∂s/∂V)/B with s the entropy, and Cp = Cv + T·V·B·α².

| T (K) | Volume (Å³/atom) | B (GPa) | α volume (10⁻⁶/K) | The same to first order | Cp (J/(K mol of atoms)) |
| --- | --- | --- | --- | --- | --- |
| 0 | 16.4432 | 43.1 | 0.0 | 0.0 | 0.000 |
| 50 | 16.4543 | 42.6 | 33.1 | 32.0 | 6.592 |

By 75 K the least free energy has left the volumes in the fit, and no value is given.

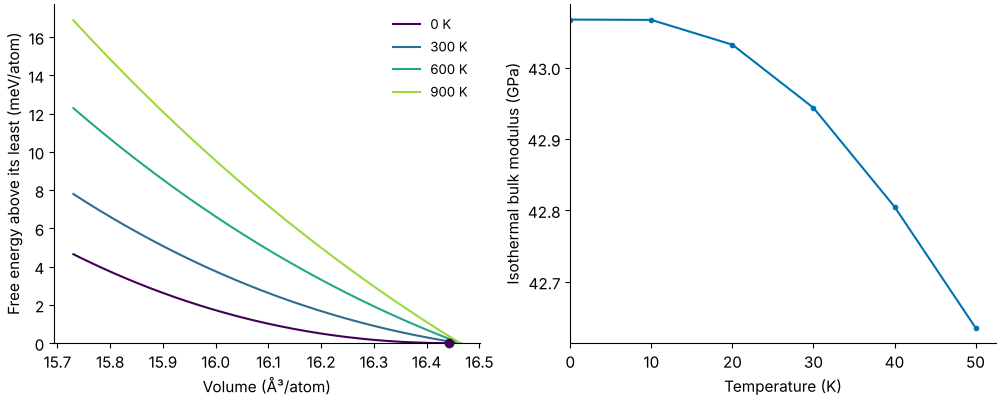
The fitted quasi-harmonic free energy of S3 against volume, each curve measured from its own lowest value, with a dot on each minimum that lies inside the range (left). The bulk modulus is the curvature at the minimum (right).

#### Error bars

The first-order calculation was repeated with a supercell of 360 atoms, a mesh of 8×8×2 and strains of ±1.0%. Its lowest mode is 0.41i THz. At 300 K the two runs give the following.

| Run | α along a (10⁻⁶/K) | along b | along c | α volume | γ = αBV/Cv | Static B (GPa) | Cp (J/(K mol of atoms)) | Entropy (J/(K mol of atoms)) |
| --- | --- | --- | --- | --- | --- | --- | --- | --- |
| Main | 14.38 | 41.25 | 23.03 | 75.33 | 1.50 | 44.32 | 22.68 | 30.24 |
| Repeated | 17.35 | 28.89 | 28.11 | 73.52 | 1.46 | 44.31 | 22.58 | 30.24 |

| Value | Source | Arithmetic | Change |
| --- | --- | --- | --- |
| Volume expansion, first order (10⁻⁶/K) | supercell, mesh and strain | 73.52 − 75.33 | −1.81 |
| Grüneisen parameter, αBV/Cv | supercell, mesh and strain | 1.46 − 1.50 | −0.04 |
| Cp (J/(K mol of atoms)) | supercell, mesh and strain | 22.58 − 22.68 | −0.10 |
| Cp (J/(K mol of atoms)) | the expansion's bar | 2 × 1.81/75.33 × 0.80, which is Cp − Cv | 0.04 |
| Vibrational entropy (J/(K mol of atoms)) | supercell, mesh and strain | 30.24 − 30.24 | 0.00 |
| Static bulk modulus (GPa) | supercell, mesh and strain | 44.31 − 44.32 | −0.01 |

A value's bar is the root of the sum of the squares of its changes, and at least one in the last place that is printed.

### The polymorph's values

| At 300 K | Value | Error bar | The bar covers |
| --- | --- | --- | --- |
| Volume expansion, first order (10⁻⁶/K) | 75.3 | ±1.8 | supercell, mesh and strain |
| Grüneisen parameter, αBV/Cv | 1.50 | ±0.04 | supercell, mesh and strain |
| Cp (J/(K mol of atoms)) | 22.68 | ±0.11 | supercell, mesh and strain; the expansion's bar |
| Vibrational entropy (J/(K mol of atoms)) | 30.24 | ±0.01 | supercell, mesh and strain |
| Static bulk modulus (GPa) | 44.3 | ±0.1 | supercell, mesh and strain |
| Cp (J/(g K)) | 0.375 | ±0.002 | supercell, mesh and strain; the expansion's bar |
| Debye temperature of the hot limit, from the mean square frequency (K) | 529 | not calculated | nothing |

The linear expansion of S3 at 300 K, to first order and in 10⁻⁶/K, is:

| Run | Along a | Along b | Along c | Least principal value | Middle | Greatest |
| --- | --- | --- | --- | --- | --- | --- |
| Main | 14.4 | 41.2 | 23.0 | 12.4 | 15.1 | 47.8 |
| Repeated with other settings | 17.3 | 28.9 | 28.1 | 17.3 | 25.0 | 31.3 |

As a test, six supercells were drawn from the harmonic phonons' own distribution of displacements, with zero-point motion. This is the rms force that the harmonic constants miss in them, as a share of the whole, at the first of 100, 300 and 600 K where it passes 40%. A large share need not shift an element's mean frequency much.

| T (K) | All atoms of S3 | F | Ba | Au |
| --- | --- | --- | --- | --- |
| 600 | 38% | 41% | 44% | 29% |

No bar covers anharmonicity beyond the quasi-harmonic level or the functional's error. For S3 the route over volume gave too little to compare with, so the expansion's bar lacks the two theories' difference, which may be its largest part. For Ba in S3 44% of the rms force isn't harmonic at 600 K, so that element's motion is rough from there. No separate long-range electric term is added to the phonons, so the splitting of longitudinal from transverse optical modes is missing at Γ and rough near it. Values above room temperature assume that the phase survives.

## Thermal conductivity of the lattice of polymorph S3

The phonons here are calculated in the learned interatomic potential that was used for the structure search.

Phonons carry heat in two ways. Each mode travels as a particle until it is scattered, which gives κ = Σ c·v·v·τ/V from its heat capacity c, group velocity v and lifetime τ. Where branches lie closer together than their widths, heat also passes between them like a wave. That second part, the coherence, comes from the terms of the Green–Kubo formula that join two different branches at one wave vector, each weighted by a Lorentzian of their difference in frequency with the sum of their widths. It is negligible in simple crystals, but its share grows with temperature, and it can dominate in large or soft cells. Both need the modes' widths, and so the cubic part of the energy.

### Polymorph S3

The structure (60 atoms in the primitive cell) is at rest in the potential, and its harmonic constants come from a supercell of 660 atoms.

#### How anharmonic it is

Six supercells were drawn at each temperature from the harmonic phonons' own distribution of displacements, with zero-point motion and without modes under 0.3 THz. The measure is the rms of the force that the harmonic constants miss, over the rms of the whole force. Perturbation theory is taken here to be rough where that passes 0.4.

| T (K) | All atoms | F | Ba | Au |
| --- | --- | --- | --- | --- |
| 100 | 0.179 | 0.185 | 0.218 | 0.165 |
| 300 | 0.259 | 0.277 | 0.311 | 0.211 |
| 600 | 0.384 | 0.414 | 0.436 | 0.294 |

#### Third-order force constants

Each atom of the primitive cell was moved by ±0.03 Å along each axis, together with each atom within 5.69 Å of it, in a supercell of 240 atoms. That took 103,968 supercells. From the force F on a third atom, Φ = −[F(+,+) − F(+,−) − F(−,+) + F(−,−)]/(4h²), where h is the step. The constants were kept for the 73,092 ordered sets of three atoms, the first in the primitive cell, that all lie within that range of one another. They should not depend on the order of the three, and averaging over the orders changed them by 0.58%. They should also sum to zero over any one atom, since moving the whole crystal costs nothing. The cut-off breaks that rule slightly, and restoring it changed them by 0.63%.

#### Widths

A mode decays into two others, or merges with one, at a rate given by the golden rule, and its width is that rate over 2π. The sum runs over a mesh of 48 wave vectors, of which 26 are distinct, with tetrahedra for the conservation of energy. Natural isotopes add a width that doesn't depend on temperature. Widths here are full widths in THz, and a lifetime is τ = 1/(2π × width). These are the optical modes at Γ. The rule fails for a mode that is wider than its frequency, and overstates the isotopes' width in a flat branch. No separate long-range electric term is added to the phonons, so the splitting of longitudinal from transverse optical modes is missing at Γ and rough near it.

| Mode | THz | Width at 100 K | 300 K | 600 K | From isotopes | Lifetime at 300 K (ps) |
| --- | --- | --- | --- | --- | --- | --- |
| 4 | 0.54 | 0.0193 | 0.0626 | 0.1263 | 0.0000 | 2.54 |
| 5 | 0.66 | 0.0041 | 0.0141 | 0.0286 | 0.0000 | 11.3 |
| 6 | 0.68 | 0.0058 | 0.0197 | 0.0400 | 0.0000 | 8.08 |
| 7 | 0.69 | 0.0113 | 0.0386 | 0.0784 | 0.0000 | 4.12 |
| 8 | 1.04 | 0.0205 | 0.0680 | 0.1375 | 0.0000 | 2.34 |
| 9 | 1.15 | 0.0091 | 0.0311 | 0.0631 | 0.0000 | 5.12 |
| 10 | 1.26 | 0.0115 | 0.0392 | 0.0795 | 0.0000 | 4.06 |
| 11 | 1.34 | 0.0177 | 0.0612 | 0.1243 | 0.0000 | 2.60 |
| 12 | 1.39 | 0.0148 | 0.0524 | 0.1068 | 0.0000 | 3.04 |
| 13 | 1.40 | 0.0167 | 0.0578 | 0.1175 | 0.0000 | 2.75 |
| 14 | 1.53 | 0.0173 | 0.0600 | 0.1217 | 0.0000 | 2.65 |
| 15 | 1.59 | 0.0196 | 0.0690 | 0.1404 | 0.0000 | 2.31 |
| 16 | 1.66 | 0.0203 | 0.0730 | 0.1491 | 0.0000 | 2.18 |
| 17 | 1.77 | 0.0293 | 0.1010 | 0.2052 | 0.0000 | 1.58 |
| 18 | 1.79 | 0.0318 | 0.1117 | 0.2272 | 0.0000 | 1.42 |
| 19 | 1.83 | 0.0123 | 0.0438 | 0.0894 | 0.0000 | 3.63 |
| 20 | 1.85 | 0.0736 | 0.2447 | 0.4953 | 0.0000 | 0.650 |
| 21 | 1.90 | 0.0206 | 0.0688 | 0.1392 | 0.0000 | 2.31 |
| 22 | 1.92 | 0.0127 | 0.0451 | 0.0919 | 0.0000 | 3.53 |
| 23 | 2.16 | 0.0140 | 0.0483 | 0.0981 | 0.0000 | 3.30 |
| 24 | 2.17 | 0.0218 | 0.0757 | 0.1540 | 0.0000 | 2.10 |
| 25 | 2.21 | 0.0453 | 0.1565 | 0.3182 | 0.0001 | 1.02 |
| 26 | 2.23 | 0.0676 | 0.2242 | 0.4538 | 0.0001 | 0.710 |
| 27 | 2.29 | 0.0352 | 0.1206 | 0.2449 | 0.0000 | 1.32 |
| 28 | 2.32 | 0.0257 | 0.0912 | 0.1861 | 0.0000 | 1.74 |
| 29 | 2.35 | 0.0263 | 0.0925 | 0.1884 | 0.0001 | 1.72 |
| 30 | 2.43 | 0.0385 | 0.1385 | 0.2828 | 0.0001 | 1.15 |
| 31 | 2.47 | 0.0424 | 0.1500 | 0.3057 | 0.0001 | 1.06 |
| 32 | 2.57 | 0.0363 | 0.1335 | 0.2732 | 0.0001 | 1.19 |
| 33 | 2.60 | 0.0225 | 0.0959 | 0.2008 | 0.0003 | 1.65 |
| 34 | 2.61 | 0.0296 | 0.1091 | 0.2234 | 0.0003 | 1.46 |
| 35 | 2.63 | 0.0295 | 0.1124 | 0.2313 | 0.0003 | 1.41 |
| 36 | 2.66 | 0.0658 | 0.2128 | 0.4296 | 0.0003 | 0.747 |
| 37 | 2.68 | 0.0447 | 0.1568 | 0.3195 | 0.0002 | 1.01 |
| 38 | 2.72 | 0.0345 | 0.1262 | 0.2586 | 0.0003 | 1.26 |
| 39 | 2.75 | 0.0368 | 0.1356 | 0.2780 | 0.0002 | 1.17 |
| 40 | 2.77 | 0.0383 | 0.1407 | 0.2884 | 0.0002 | 1.13 |
| 41 | 2.78 | 0.0226 | 0.0848 | 0.1744 | 0.0003 | 1.87 |
| 42 | 2.82 | 0.0357 | 0.1301 | 0.2662 | 0.0002 | 1.22 |
| 43 | 2.89 | 0.0931 | 0.2896 | 0.5826 | 0.0002 | 0.549 |
| 44 | 2.95 | 0.0329 | 0.1216 | 0.2494 | 0.0002 | 1.31 |
| 45 | 3.02 | 0.0561 | 0.1997 | 0.4073 | 0.0001 | 0.797 |
| 46 | 3.04 | 0.0541 | 0.1972 | 0.4034 | 0.0001 | 0.807 |
| 47 | 3.08 | 0.1171 | 0.3530 | 0.7070 | 0.0000 | 0.451 |
| 48 | 3.19 | 0.0715 | 0.2232 | 0.4493 | 0.0002 | 0.712 |
| 49 | 3.27 | 0.0295 | 0.1033 | 0.2107 | 0.0002 | 1.54 |
| 50 | 3.28 | 0.0396 | 0.1358 | 0.2763 | 0.0004 | 1.17 |
| 51 | 3.35 | 0.0923 | 0.3255 | 0.6635 | 0.0002 | 0.489 |
| 52 | 3.40 | 0.0641 | 0.2270 | 0.4631 | 0.0003 | 0.700 |
| 53 | 3.44 | 0.0684 | 0.2394 | 0.4878 | 0.0002 | 0.664 |
| 54 | 3.51 | 0.0542 | 0.1896 | 0.3865 | 0.0003 | 0.838 |
| 55 | 3.56 | 0.0295 | 0.1071 | 0.2194 | 0.0003 | 1.48 |
| 56 | 3.68 | 0.0525 | 0.1883 | 0.3850 | 0.0004 | 0.843 |
| 57 | 3.71 | 0.1504 | 0.5344 | 1.0910 | 0.0001 | 0.298 |
| 58 | 3.74 | 0.0882 | 0.3033 | 0.6174 | 0.0004 | 0.524 |
| 59 | 3.77 | 0.0991 | 0.3359 | 0.6825 | 0.0004 | 0.473 |
| 60 | 3.95 | 0.0603 | 0.1979 | 0.4006 | 0.0003 | 0.803 |
| 61 | 3.99 | 0.0632 | 0.2073 | 0.4197 | 0.0001 | 0.768 |
| 62 | 4.07 | 0.0683 | 0.2197 | 0.4440 | 0.0001 | 0.724 |
| 63 | 4.25 | 0.0709 | 0.2408 | 0.4898 | 0.0003 | 0.660 |
| 64 | 4.30 | 0.1011 | 0.3581 | 0.7319 | 0.0000 | 0.444 |
| 65 | 4.38 | 0.0952 | 0.3150 | 0.6384 | 0.0002 | 0.505 |
| 66 | 4.40 | 0.1007 | 0.3548 | 0.7247 | 0.0000 | 0.449 |
| 67 | 4.48 | 0.0575 | 0.1948 | 0.3960 | 0.0003 | 0.815 |
| 68 | 4.57 | 0.0963 | 0.3315 | 0.6749 | 0.0000 | 0.480 |
| 69 | 4.63 | 0.0581 | 0.1969 | 0.4003 | 0.0002 | 0.807 |
| 70 | 4.68 | 0.0887 | 0.3120 | 0.6368 | 0.0000 | 0.510 |
| 71 | 4.72 | 0.0446 | 0.1579 | 0.3230 | 0.0003 | 1.01 |
| 72 | 4.79 | 0.0446 | 0.1574 | 0.3220 | 0.0001 | 1.01 |
| 73 | 4.82 | 0.0492 | 0.1713 | 0.3499 | 0.0001 | 0.929 |
| 74 | 4.83 | 0.0871 | 0.2956 | 0.6016 | 0.0000 | 0.538 |
| 75 | 4.89 | 0.0959 | 0.3189 | 0.6475 | 0.0000 | 0.499 |
| 76 | 4.92 | 0.1145 | 0.3555 | 0.7149 | 0.0000 | 0.448 |
| 77 | 4.99 | 0.0600 | 0.2147 | 0.4394 | 0.0000 | 0.741 |
| 78 | 4.99 | 0.0931 | 0.3109 | 0.6319 | 0.0000 | 0.512 |
| 79 | 5.03 | 0.1066 | 0.3476 | 0.7043 | 0.0000 | 0.458 |
| 80 | 5.11 | 0.0918 | 0.2900 | 0.5845 | 0.0000 | 0.549 |
| 81 | 5.24 | 0.0662 | 0.2286 | 0.4659 | 0.0000 | 0.696 |
| 82 | 5.28 | 0.1360 | 0.4100 | 0.8220 | 0.0000 | 0.388 |
| 83 | 5.29 | 0.1248 | 0.3942 | 0.7956 | 0.0000 | 0.404 |
| 84 | 5.38 | 0.0619 | 0.2092 | 0.4252 | 0.0000 | 0.761 |
| 85 | 5.42 | 0.0690 | 0.2240 | 0.4533 | 0.0000 | 0.710 |
| 86 | 5.45 | 0.0644 | 0.2148 | 0.4360 | 0.0000 | 0.741 |
| 87 | 5.58 | 0.0784 | 0.2545 | 0.5151 | 0.0001 | 0.625 |
| 88 | 5.91 | 0.1060 | 0.3328 | 0.6717 | 0.0000 | 0.478 |
| 89 | 5.96 | 0.1062 | 0.3357 | 0.6781 | 0.0000 | 0.474 |
| 90 | 5.98 | 0.0903 | 0.2914 | 0.5901 | 0.0000 | 0.546 |
| 91 | 6.05 | 0.0928 | 0.2682 | 0.5352 | 0.0000 | 0.593 |
| 92 | 6.14 | 0.0589 | 0.1900 | 0.3849 | 0.0000 | 0.838 |
| 93 | 6.17 | 0.0647 | 0.2061 | 0.4168 | 0.0000 | 0.772 |
| 94 | 6.18 | 0.0904 | 0.2722 | 0.5466 | 0.0000 | 0.585 |
| 95 | 6.20 | 0.0696 | 0.2190 | 0.4424 | 0.0000 | 0.727 |
| 96 | 6.25 | 0.1137 | 0.3340 | 0.6684 | 0.0000 | 0.476 |
| 97 | 6.32 | 0.1233 | 0.3546 | 0.7079 | 0.0000 | 0.449 |
| 98 | 6.41 | 0.0830 | 0.2450 | 0.4905 | 0.0000 | 0.650 |
| 99 | 6.70 | 0.0981 | 0.2694 | 0.5346 | 0.0000 | 0.591 |
| 100 | 6.71 | 0.0963 | 0.2781 | 0.5552 | 0.0000 | 0.572 |
| 101 | 6.79 | 0.1052 | 0.2811 | 0.5559 | 0.0000 | 0.566 |
| 102 | 6.81 | 0.0916 | 0.2649 | 0.5290 | 0.0000 | 0.601 |
| 103 | 6.88 | 0.0678 | 0.2059 | 0.4137 | 0.0000 | 0.773 |
| 104 | 6.91 | 0.1431 | 0.3765 | 0.7431 | 0.0000 | 0.423 |
| 105 | 6.92 | 0.0808 | 0.2521 | 0.5084 | 0.0000 | 0.631 |
| 106 | 6.93 | 0.0836 | 0.2630 | 0.5309 | 0.0000 | 0.605 |
| 107 | 6.94 | 0.0980 | 0.2626 | 0.5196 | 0.0000 | 0.606 |
| 108 | 7.03 | 0.0725 | 0.2142 | 0.4291 | 0.0000 | 0.743 |
| 109 | 7.07 | 0.0449 | 0.1241 | 0.2466 | 0.0000 | 1.28 |
| 110 | 7.19 | 0.0694 | 0.1876 | 0.3717 | 0.0000 | 0.848 |
| 111 | 7.21 | 0.0513 | 0.1417 | 0.2815 | 0.0000 | 1.12 |
| 112 | 7.25 | 0.0648 | 0.1719 | 0.3403 | 0.0000 | 0.926 |
| 113 | 7.25 | 0.0518 | 0.1448 | 0.2881 | 0.0000 | 1.10 |
| 114 | 7.30 | 0.0729 | 0.1967 | 0.3897 | 0.0000 | 0.809 |
| 115 | 7.49 | 0.0402 | 0.1087 | 0.2157 | 0.0000 | 1.46 |
| 116 | 7.49 | 0.0710 | 0.1891 | 0.3739 | 0.0000 | 0.842 |
| 117 | 7.51 | 0.0779 | 0.2143 | 0.4257 | 0.0000 | 0.743 |
| 118 | 7.55 | 0.0845 | 0.2350 | 0.4673 | 0.0000 | 0.677 |
| 119 | 7.57 | 0.0911 | 0.2529 | 0.5028 | 0.0000 | 0.629 |
| 120 | 7.64 | 0.0542 | 0.1448 | 0.2867 | 0.0000 | 1.10 |
| 121 | 7.65 | 0.0797 | 0.2178 | 0.4319 | 0.0000 | 0.731 |
| 122 | 7.73 | 0.0732 | 0.1982 | 0.3928 | 0.0000 | 0.803 |
| 123 | 7.76 | 0.0695 | 0.1852 | 0.3663 | 0.0000 | 0.860 |
| 124 | 7.83 | 0.0840 | 0.2263 | 0.4483 | 0.0000 | 0.703 |
| 125 | 7.86 | 0.0692 | 0.1806 | 0.3561 | 0.0000 | 0.881 |
| 126 | 7.87 | 0.1057 | 0.2740 | 0.5398 | 0.0000 | 0.581 |
| 127 | 7.91 | 0.1148 | 0.3095 | 0.6130 | 0.0000 | 0.514 |
| 128 | 7.92 | 0.1103 | 0.2906 | 0.5737 | 0.0000 | 0.548 |
| 129 | 7.93 | 0.0824 | 0.2131 | 0.4198 | 0.0000 | 0.747 |
| 130 | 7.94 | 0.0950 | 0.2580 | 0.5120 | 0.0000 | 0.617 |
| 131 | 7.96 | 0.0794 | 0.2082 | 0.4110 | 0.0000 | 0.764 |
| 132 | 8.00 | 0.1110 | 0.2958 | 0.5848 | 0.0000 | 0.538 |
| 133 | 8.01 | 0.1117 | 0.2964 | 0.5856 | 0.0000 | 0.537 |
| 134 | 8.16 | 0.0907 | 0.2384 | 0.4708 | 0.0000 | 0.668 |
| 135 | 8.19 | 0.0963 | 0.2510 | 0.4951 | 0.0000 | 0.634 |
| 136 | 8.24 | 0.0990 | 0.2571 | 0.5074 | 0.0000 | 0.619 |
| 137 | 8.25 | 0.0985 | 0.2528 | 0.4979 | 0.0000 | 0.629 |
| 138 | 8.26 | 0.1037 | 0.2705 | 0.5337 | 0.0000 | 0.588 |
| 139 | 8.32 | 0.1052 | 0.2695 | 0.5305 | 0.0000 | 0.590 |
| 140 | 8.41 | 0.0902 | 0.2272 | 0.4460 | 0.0000 | 0.701 |
| 141 | 8.47 | 0.0977 | 0.2502 | 0.4923 | 0.0000 | 0.636 |
| 142 | 8.49 | 0.0676 | 0.1740 | 0.3430 | 0.0000 | 0.914 |
| 143 | 8.60 | 0.0949 | 0.2365 | 0.4635 | 0.0000 | 0.673 |
| 144 | 8.68 | 0.0777 | 0.1988 | 0.3917 | 0.0000 | 0.800 |
| 145 | 8.87 | 0.0556 | 0.1410 | 0.2775 | 0.0000 | 1.13 |
| 146 | 8.94 | 0.0567 | 0.1432 | 0.2821 | 0.0000 | 1.11 |
| 147 | 9.06 | 0.0538 | 0.1430 | 0.2858 | 0.0000 | 1.11 |
| 148 | 9.31 | 0.1247 | 0.3172 | 0.6277 | 0.0000 | 0.502 |
| 149 | 10.33 | 0.2201 | 0.5024 | 0.9720 | 0.0000 | 0.317 |
| 150 | 10.34 | 0.2258 | 0.5151 | 0.9968 | 0.0000 | 0.309 |
| 151 | 10.43 | 0.2225 | 0.5056 | 0.9778 | 0.0000 | 0.315 |
| 152 | 10.73 | 0.2022 | 0.4507 | 0.8686 | 0.0000 | 0.353 |
| 153 | 10.76 | 0.2192 | 0.4898 | 0.9441 | 0.0000 | 0.325 |
| 154 | 10.86 | 0.1483 | 0.3241 | 0.6229 | 0.0000 | 0.491 |
| 155 | 10.95 | 0.1363 | 0.3020 | 0.5814 | 0.0000 | 0.527 |
| 156 | 10.95 | 0.1387 | 0.3071 | 0.5914 | 0.0000 | 0.518 |
| 157 | 16.51 | 0.0115 | 0.0281 | 0.0551 | 0.0000 | 5.67 |
| 158 | 16.69 | 0.0243 | 0.0593 | 0.1164 | 0.0000 | 2.68 |
| 159 | 16.78 | 0.0267 | 0.0680 | 0.1342 | 0.0000 | 2.34 |
| 160 | 16.81 | 0.0127 | 0.0301 | 0.0588 | 0.0000 | 5.29 |
| 161 | 16.82 | 0.0181 | 0.0391 | 0.0753 | 0.0000 | 4.07 |
| 162 | 17.25 | 0.0214 | 0.0446 | 0.0851 | 0.0000 | 3.57 |
| 163 | 17.44 | 0.0072 | 0.0151 | 0.0287 | 0.0000 | 10.6 |
| 164 | 17.60 | 0.0032 | 0.0066 | 0.0126 | 0.0000 | 24.0 |
| 165 | 17.80 | 0.0056 | 0.0132 | 0.0254 | 0.0000 | 12.1 |
| 166 | 17.81 | 0.0106 | 0.0248 | 0.0479 | 0.0000 | 6.41 |
| 167 | 17.85 | 0.0082 | 0.0193 | 0.0371 | 0.0000 | 8.26 |
| 168 | 17.89 | 0.0086 | 0.0204 | 0.0394 | 0.0000 | 7.80 |
| 169 | 17.95 | 0.0049 | 0.0093 | 0.0172 | 0.0000 | 17.2 |
| 170 | 17.97 | 0.0050 | 0.0093 | 0.0172 | 0.0000 | 17.2 |
| 171 | 17.98 | 0.0041 | 0.0088 | 0.0167 | 0.0000 | 18.2 |
| 172 | 18.06 | 0.0045 | 0.0083 | 0.0153 | 0.0000 | 19.2 |
| 173 | 18.10 | 0.0037 | 0.0076 | 0.0143 | 0.0000 | 21.0 |
| 174 | 18.26 | 0.0041 | 0.0083 | 0.0156 | 0.0000 | 19.2 |
| 175 | 18.32 | 0.0091 | 0.0166 | 0.0307 | 0.0000 | 9.56 |
| 176 | 18.36 | 0.0105 | 0.0234 | 0.0447 | 0.0000 | 6.79 |
| 177 | 18.63 | 0.0102 | 0.0235 | 0.0450 | 0.0000 | 6.78 |
| 178 | 18.78 | 0.0219 | 0.0511 | 0.0980 | 0.0000 | 3.11 |
| 179 | 19.42 | 0.0371 | 0.0856 | 0.1636 | 0.0000 | 1.86 |
| 180 | 19.58 | 0.0383 | 0.0863 | 0.1641 | 0.0000 | 1.84 |

Over the whole mesh at 300 K, with the branches numbered by frequency and the means weighted by heat capacity:

| Branch | Mean THz | Heat capacity (kJ/(m³ K)) | Mean speed (km/s) | Mean width (THz) | Particle conductivity (mW/(m K)) |
| --- | --- | --- | --- | --- | --- |
| 1 | 0.92 | 13.8 | 1.029 | 0.0577 | 37.8 |
| 2 | 1.00 | 13.8 | 0.950 | 0.0605 | 34.2 |
| 3 | 1.09 | 13.8 | 0.897 | 0.0581 | 17.7 |
| 4 | 1.14 | 14.1 | 1.003 | 0.0581 | 20.5 |
| 5 | 1.21 | 14.1 | 0.887 | 0.0585 | 20.9 |
| 6 | 1.27 | 14.1 | 0.844 | 0.0601 | 20.7 |
| 7 | 1.37 | 14.1 | 0.986 | 0.0847 | 31.8 |
| 8 | 1.46 | 14.1 | 0.555 | 0.0925 | 4.7 |
| 9 | 1.54 | 14.0 | 0.657 | 0.0724 | 9.6 |
| 10 | 1.59 | 14.0 | 0.605 | 0.0793 | 6.8 |
| 11 | 1.64 | 14.0 | 0.570 | 0.0735 | 5.8 |
| 12 | 1.68 | 14.0 | 0.500 | 0.0747 | 4.0 |
| 13 | 1.72 | 14.0 | 0.627 | 0.0724 | 7.1 |
| 14 | 1.75 | 14.0 | 0.558 | 0.0790 | 4.7 |
| 15 | 1.79 | 14.0 | 0.441 | 0.0825 | 3.1 |
| 16 | 1.83 | 14.0 | 0.441 | 0.0868 | 2.8 |
| 17 | 1.88 | 14.0 | 0.466 | 0.0791 | 3.2 |
| 18 | 1.92 | 14.0 | 0.350 | 0.0781 | 2.0 |
| 19 | 1.97 | 14.0 | 0.347 | 0.0907 | 1.6 |
| 20 | 2.00 | 14.0 | 0.451 | 0.0981 | 3.4 |
| 21 | 2.05 | 14.0 | 0.383 | 0.1024 | 1.8 |
| 22 | 2.10 | 14.0 | 0.406 | 0.0922 | 2.0 |
| 23 | 2.15 | 14.0 | 0.380 | 0.0869 | 2.2 |
| 24 | 2.18 | 14.0 | 0.351 | 0.1015 | 1.1 |
| 25 | 2.22 | 14.0 | 0.468 | 0.1116 | 2.2 |
| 26 | 2.27 | 14.0 | 0.405 | 0.1244 | 1.3 |
| 27 | 2.33 | 14.0 | 0.538 | 0.1176 | 2.5 |
| 28 | 2.37 | 13.9 | 0.416 | 0.1098 | 1.6 |
| 29 | 2.42 | 13.9 | 0.461 | 0.1101 | 1.9 |
| 30 | 2.47 | 13.9 | 0.426 | 0.1181 | 1.8 |
| 31 | 2.50 | 13.9 | 0.374 | 0.1248 | 1.2 |
| 32 | 2.54 | 13.9 | 0.378 | 0.1254 | 1.2 |
| 33 | 2.60 | 13.9 | 0.402 | 0.1327 | 1.5 |
| 34 | 2.63 | 13.9 | 0.451 | 0.1260 | 1.8 |
| 35 | 2.67 | 13.9 | 0.483 | 0.1351 | 2.2 |
| 36 | 2.70 | 13.9 | 0.404 | 0.1356 | 1.2 |
| 37 | 2.74 | 13.9 | 0.548 | 0.1387 | 2.7 |
| 38 | 2.79 | 13.9 | 0.488 | 0.1547 | 2.0 |
| 39 | 2.85 | 13.9 | 0.569 | 0.1575 | 2.4 |
| 40 | 2.90 | 13.9 | 0.602 | 0.1464 | 2.7 |
| 41 | 2.94 | 13.9 | 0.675 | 0.1379 | 4.0 |
| 42 | 3.02 | 13.8 | 0.664 | 0.1490 | 2.9 |
| 43 | 3.06 | 13.8 | 0.719 | 0.1612 | 3.3 |
| 44 | 3.11 | 13.8 | 0.603 | 0.1417 | 2.9 |
| 45 | 3.25 | 13.8 | 0.499 | 0.1767 | 1.5 |
| 46 | 3.32 | 13.8 | 0.645 | 0.2103 | 2.4 |
| 47 | 3.35 | 13.8 | 0.614 | 0.2084 | 2.2 |
| 48 | 3.40 | 13.8 | 0.549 | 0.2117 | 1.7 |
| 49 | 3.44 | 13.8 | 0.499 | 0.2068 | 1.4 |
| 50 | 3.48 | 13.8 | 0.485 | 0.2066 | 1.3 |
| 51 | 3.53 | 13.7 | 0.490 | 0.2059 | 1.2 |
| 52 | 3.58 | 13.7 | 0.525 | 0.2023 | 1.4 |
| 53 | 3.62 | 13.7 | 0.532 | 0.2088 | 1.3 |
| 54 | 3.66 | 13.7 | 0.540 | 0.2185 | 1.2 |
| 55 | 3.73 | 13.7 | 0.445 | 0.2349 | 0.8 |
| 56 | 3.78 | 13.7 | 0.441 | 0.2372 | 0.8 |
| 57 | 3.84 | 13.7 | 0.464 | 0.2689 | 0.9 |
| 58 | 3.88 | 13.7 | 0.471 | 0.2984 | 0.8 |
| 59 | 3.92 | 13.7 | 0.411 | 0.2786 | 0.7 |
| 60 | 3.97 | 13.7 | 0.374 | 0.2681 | 0.6 |
| 61 | 4.01 | 13.6 | 0.346 | 0.2625 | 0.4 |
| 62 | 4.06 | 13.6 | 0.281 | 0.2758 | 0.3 |
| 63 | 4.13 | 13.6 | 0.359 | 0.2779 | 0.6 |
| 64 | 4.18 | 13.6 | 0.367 | 0.2631 | 0.7 |
| 65 | 4.23 | 13.6 | 0.425 | 0.2800 | 1.0 |
| 66 | 4.29 | 13.6 | 0.416 | 0.2639 | 0.8 |
| 67 | 4.34 | 13.6 | 0.476 | 0.2677 | 1.1 |
| 68 | 4.40 | 13.5 | 0.472 | 0.3049 | 1.0 |
| 69 | 4.49 | 13.5 | 0.615 | 0.2789 | 1.4 |
| 70 | 4.54 | 13.5 | 0.647 | 0.3008 | 1.3 |
| 71 | 4.62 | 13.5 | 0.598 | 0.3195 | 1.0 |
| 72 | 4.69 | 13.5 | 0.642 | 0.3329 | 1.0 |
| 73 | 4.79 | 13.4 | 0.663 | 0.3815 | 1.0 |
| 74 | 4.87 | 13.4 | 0.497 | 0.3599 | 0.6 |
| 75 | 4.97 | 13.4 | 0.656 | 0.3211 | 1.3 |
| 76 | 5.02 | 13.4 | 0.541 | 0.3348 | 0.9 |
| 77 | 5.08 | 13.4 | 0.484 | 0.3336 | 0.8 |
| 78 | 5.16 | 13.3 | 0.537 | 0.3227 | 0.8 |
| 79 | 5.25 | 13.3 | 0.636 | 0.2933 | 1.3 |
| 80 | 5.31 | 13.3 | 0.665 | 0.2658 | 1.7 |
| 81 | 5.40 | 13.3 | 0.572 | 0.2767 | 1.1 |
| 82 | 5.50 | 13.2 | 0.604 | 0.2695 | 1.7 |
| 83 | 5.55 | 13.2 | 0.511 | 0.2701 | 1.0 |
| 84 | 5.62 | 13.2 | 0.452 | 0.2608 | 0.7 |
| 85 | 5.76 | 13.2 | 0.637 | 0.2999 | 1.3 |
| 86 | 5.81 | 13.1 | 0.618 | 0.3119 | 1.2 |
| 87 | 5.87 | 13.1 | 0.514 | 0.3077 | 0.9 |
| 88 | 5.96 | 13.1 | 0.331 | 0.3282 | 0.3 |
| 89 | 6.01 | 13.1 | 0.309 | 0.3299 | 0.3 |
| 90 | 6.06 | 13.1 | 0.283 | 0.3097 | 0.2 |
| 91 | 6.15 | 13.0 | 0.419 | 0.2890 | 0.7 |
| 92 | 6.22 | 13.0 | 0.382 | 0.2737 | 0.6 |
| 93 | 6.26 | 13.0 | 0.447 | 0.2856 | 0.7 |
| 94 | 6.31 | 13.0 | 0.408 | 0.2854 | 0.6 |
| 95 | 6.39 | 12.9 | 0.430 | 0.2589 | 0.7 |
| 96 | 6.47 | 12.9 | 0.814 | 0.2718 | 3.3 |
| 97 | 6.52 | 12.9 | 0.747 | 0.2833 | 2.7 |
| 98 | 6.56 | 12.9 | 0.804 | 0.2692 | 3.7 |
| 99 | 6.68 | 12.8 | 0.495 | 0.3027 | 1.6 |
| 100 | 6.72 | 12.8 | 0.410 | 0.3030 | 0.7 |
| 101 | 6.75 | 12.8 | 0.395 | 0.2937 | 0.6 |
| 102 | 6.80 | 12.8 | 0.284 | 0.3036 | 0.3 |
| 103 | 6.84 | 12.8 | 0.338 | 0.2797 | 0.4 |
| 104 | 6.88 | 12.8 | 0.345 | 0.2831 | 0.5 |
| 105 | 6.93 | 12.8 | 0.266 | 0.2954 | 0.4 |
| 106 | 6.96 | 12.7 | 0.321 | 0.2830 | 0.5 |
| 107 | 7.00 | 12.7 | 0.452 | 0.2788 | 0.9 |
| 108 | 7.04 | 12.7 | 0.466 | 0.2806 | 0.9 |
| 109 | 7.09 | 12.7 | 0.455 | 0.2643 | 1.0 |
| 110 | 7.14 | 12.7 | 0.380 | 0.2663 | 0.6 |
| 111 | 7.19 | 12.7 | 0.284 | 0.2606 | 0.3 |
| 112 | 7.25 | 12.6 | 0.241 | 0.2489 | 0.2 |
| 113 | 7.32 | 12.6 | 0.304 | 0.2162 | 0.4 |
| 114 | 7.37 | 12.6 | 0.535 | 0.2258 | 1.2 |
| 115 | 7.42 | 12.6 | 0.266 | 0.2107 | 0.3 |
| 116 | 7.47 | 12.5 | 0.375 | 0.2135 | 0.7 |
| 117 | 7.52 | 12.5 | 0.295 | 0.2116 | 0.5 |
| 118 | 7.57 | 12.5 | 0.423 | 0.2247 | 1.0 |
| 119 | 7.62 | 12.5 | 0.238 | 0.1857 | 0.2 |
| 120 | 7.66 | 12.5 | 0.313 | 0.1956 | 0.4 |
| 121 | 7.71 | 12.5 | 0.228 | 0.2181 | 0.2 |
| 122 | 7.74 | 12.4 | 0.235 | 0.2100 | 0.3 |
| 123 | 7.77 | 12.4 | 0.213 | 0.2094 | 0.3 |
| 124 | 7.81 | 12.4 | 0.203 | 0.2105 | 0.2 |
| 125 | 7.84 | 12.4 | 0.244 | 0.1978 | 0.3 |
| 126 | 7.90 | 12.4 | 0.254 | 0.1765 | 0.3 |
| 127 | 7.94 | 12.4 | 0.307 | 0.2094 | 0.4 |
| 128 | 7.97 | 12.3 | 0.287 | 0.2184 | 0.3 |
| 129 | 8.01 | 12.3 | 0.238 | 0.2242 | 0.2 |
| 130 | 8.06 | 12.3 | 0.287 | 0.2046 | 0.3 |
| 131 | 8.10 | 12.3 | 0.336 | 0.2180 | 0.4 |
| 132 | 8.16 | 12.3 | 0.323 | 0.2260 | 0.4 |
| 133 | 8.22 | 12.2 | 0.291 | 0.2280 | 0.3 |
| 134 | 8.28 | 12.2 | 0.293 | 0.2180 | 0.3 |
| 135 | 8.32 | 12.2 | 0.430 | 0.2322 | 0.7 |
| 136 | 8.38 | 12.2 | 0.292 | 0.2232 | 0.3 |
| 137 | 8.44 | 12.2 | 0.502 | 0.2523 | 0.9 |
| 138 | 8.48 | 12.1 | 0.454 | 0.2363 | 0.9 |
| 139 | 8.55 | 12.1 | 0.432 | 0.2578 | 0.8 |
| 140 | 8.60 | 12.1 | 0.453 | 0.2472 | 1.1 |
| 141 | 8.66 | 12.1 | 0.508 | 0.2558 | 1.3 |
| 142 | 8.70 | 12.0 | 0.477 | 0.2748 | 0.7 |
| 143 | 8.78 | 12.0 | 0.435 | 0.2604 | 0.7 |
| 144 | 8.81 | 12.0 | 0.634 | 0.2658 | 2.3 |
| 145 | 9.11 | 11.9 | 0.795 | 0.3462 | 1.9 |
| 146 | 9.17 | 11.8 | 0.655 | 0.3222 | 1.5 |
| 147 | 9.25 | 11.8 | 0.850 | 0.3566 | 3.1 |
| 148 | 9.54 | 11.7 | 1.002 | 0.3980 | 2.3 |
| 149 | 9.74 | 11.6 | 1.637 | 0.4308 | 5.6 |
| 150 | 9.84 | 11.5 | 1.776 | 0.4310 | 6.8 |
| 151 | 10.12 | 11.4 | 0.592 | 0.4511 | 0.6 |
| 152 | 10.18 | 11.4 | 0.670 | 0.4628 | 0.8 |
| 153 | 10.25 | 11.3 | 0.786 | 0.4391 | 1.4 |
| 154 | 10.60 | 11.2 | 1.046 | 0.4103 | 2.1 |
| 155 | 10.66 | 11.1 | 1.052 | 0.3641 | 2.5 |
| 156 | 10.67 | 11.1 | 1.074 | 0.3598 | 2.6 |
| 157 | 16.65 | 8.1 | 0.289 | 0.0446 | 1.4 |
| 158 | 16.74 | 8.0 | 0.086 | 0.0573 | 0.1 |
| 159 | 16.81 | 8.0 | 0.231 | 0.0576 | 1.1 |
| 160 | 16.99 | 7.9 | 0.424 | 0.0459 | 2.1 |
| 161 | 17.02 | 7.9 | 0.459 | 0.0422 | 2.7 |
| 162 | 17.39 | 7.7 | 0.336 | 0.0423 | 1.4 |
| 163 | 17.58 | 7.6 | 0.355 | 0.0128 | 5.5 |
| 164 | 17.67 | 7.5 | 0.284 | 0.0122 | 4.8 |
| 165 | 17.71 | 7.5 | 0.188 | 0.0134 | 1.9 |
| 166 | 17.75 | 7.5 | 0.232 | 0.0143 | 2.2 |
| 167 | 17.80 | 7.5 | 0.406 | 0.0139 | 7.7 |
| 168 | 17.85 | 7.5 | 0.393 | 0.0155 | 7.2 |
| 169 | 17.91 | 7.4 | 0.419 | 0.0173 | 6.0 |
| 170 | 17.95 | 7.4 | 0.388 | 0.0166 | 5.1 |
| 171 | 18.05 | 7.4 | 0.401 | 0.0158 | 5.2 |
| 172 | 18.14 | 7.3 | 0.376 | 0.0175 | 4.4 |
| 173 | 18.22 | 7.3 | 0.537 | 0.0138 | 15.8 |
| 174 | 18.28 | 7.2 | 0.413 | 0.0140 | 9.4 |
| 175 | 18.34 | 7.2 | 0.427 | 0.0238 | 4.7 |
| 176 | 18.44 | 7.2 | 0.617 | 0.0235 | 14.5 |
| 177 | 18.56 | 7.1 | 0.418 | 0.0228 | 5.4 |
| 178 | 18.73 | 7.0 | 0.485 | 0.0238 | 4.6 |
| 179 | 18.95 | 6.9 | 0.701 | 0.0317 | 7.1 |
| 180 | 19.10 | 6.8 | 0.737 | 0.0355 | 7.5 |

The heat capacity comes to 2.23 MJ/(m³ K), and the last column to 0.540 W/(m K). The mean mode moves at 0.50 km/s and has a width of 0.21 THz, against a mean spacing between branches of 19.66/180 = 0.11 THz. Weighted by the particle conductivity, the median speed is 1.15 km/s, the median lifetime 3.3 ps and the median mean free path 3.8 nm.

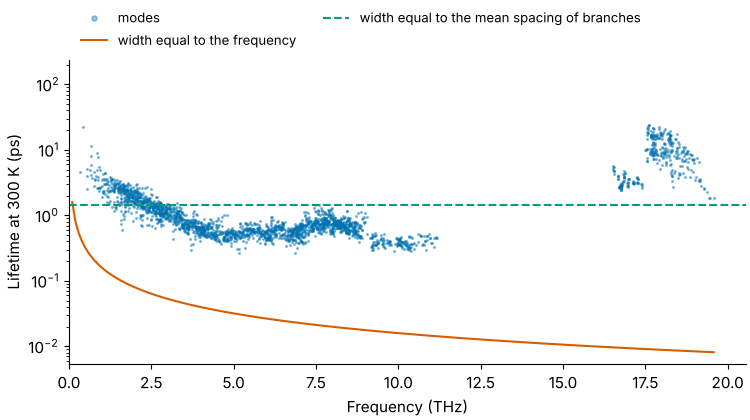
The lifetimes at 300 K of 2,500 modes of S3, picked at random from the mesh's distinct wave vectors. Modes below the dashed line overlap their neighbours, as do some above it where branches crowd. Below the solid line a mode would hardly oscillate, and none of those drawn lies there.

#### The conductivity

Conductivities are in W/(m K). x, y and z are the Cartesian axes in which the conventional cell's unit vectors are a = (−1.000, 0.000, 0.000), b = (0.000, 1.000, 0.000), c = (−0.089, 0.119, −0.989).

| T (K) | xx | yy | zz | yz | xz | xy | Mean as particles | Mean between branches | Mean in total | Width ÷ frequency, capped at 100%, mean by heat capacity |
| --- | --- | --- | --- | --- | --- | --- | --- | --- | --- | --- |
| 50 | 4.407 | 2.627 | 1.089 | 0.027 | −0.150 | 0.081 | 2.592 | 0.116 | 2.708 | 0.6% |
| 100 | 2.269 | 1.501 | 0.647 | 0.020 | −0.069 | 0.032 | 1.179 | 0.293 | 1.472 | 1.5% |
| 150 | 1.821 | 1.244 | 0.585 | 0.021 | −0.052 | 0.022 | 0.836 | 0.381 | 1.217 | 2.3% |
| 200 | 1.662 | 1.121 | 0.562 | 0.023 | −0.044 | 0.019 | 0.692 | 0.423 | 1.115 | 3.0% |
| 300 | 1.485 | 0.975 | 0.538 | 0.027 | −0.035 | 0.016 | 0.540 | 0.460 | 0.999 | 4.4% |
| 400 | 1.338 | 0.879 | 0.524 | 0.030 | −0.031 | 0.014 | 0.442 | 0.472 | 0.914 | 5.7% |
| 500 | 1.216 | 0.810 | 0.515 | 0.033 | −0.027 | 0.012 | 0.371 | 0.475 | 0.847 | 7.0% |
| 600 | 1.119 | 0.757 | 0.508 | 0.035 | −0.025 | 0.011 | 0.319 | 0.476 | 0.794 | 8.4% |
| 750 | 1.008 | 0.697 | 0.500 | 0.038 | −0.023 | 0.009 | 0.262 | 0.474 | 0.735 | 10.4% |
| 900 | 0.926 | 0.653 | 0.494 | 0.040 | −0.021 | 0.008 | 0.221 | 0.470 | 0.691 | 12.4% |

At 300 K the principal values are 0.535, 0.977 and 1.49, and the terms between branches give 46% of the mean. From 300 to 600 K the mean goes as T to the power −0.33, where particles with a classical heat capacity would give −1. The value at 50 K hangs on few modes, and is the least sure.

With the heat capacity C, the mean conductivity gives the diffusivity κ/C, which sets how fast a change of temperature spreads, and the effusivity √(κC), which sets how much heat a surface takes up.

| T (K) | κ (W/(m K)) | C (MJ/(m³ K)) | Diffusivity (mm²/s) | Effusivity (W √s/(m² K)) |
| --- | --- | --- | --- | --- |
| 100 | 1.47 | 1.34 | 1.10 | 1400 |
| 300 | 0.999 | 2.23 | 0.449 | 1490 |
| 600 | 0.794 | 2.45 | 0.325 | 1390 |

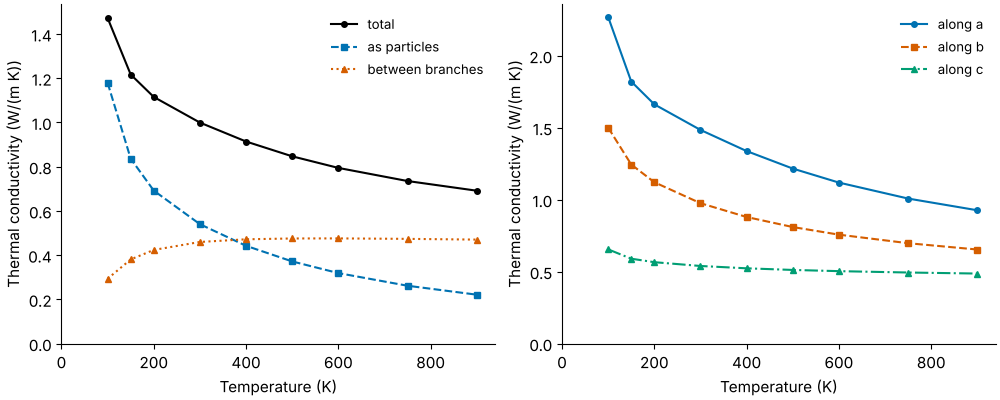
The lattice's thermal conductivity of S3, from the first run (on a mesh, with Lorentzian lines), as the mean over directions with its two parts (left), and in total along the conventional cell's axes (right).

#### Which phonons carry it

| Frequency (THz) | Particle conductivity at 300 K (mW/(m K)) |
| --- | --- |
| 0.00 to 0.98 | 123.1 |
| 0.98 to 1.96 | 112.9 |
| 1.96 to 2.94 | 42.7 |
| 2.94 to 3.92 | 33.3 |
| 3.92 to 4.90 | 13.4 |
| 4.90 to 5.87 | 13.5 |
| 5.87 to 6.85 | 18.2 |
| 6.85 to 7.83 | 11.0 |
| 7.83 to 8.81 | 12.7 |
| 8.81 to 9.79 | 12.9 |
| 9.79 to 10.77 | 16.5 |
| 10.77 to 11.75 | 2.0 |
| 11.75 to 12.73 | 0.0 |
| 12.73 to 13.71 | 0.0 |
| 13.71 to 14.69 | 0.0 |
| 14.69 to 15.66 | 0.0 |
| 15.66 to 16.64 | 0.3 |
| 16.64 to 17.62 | 13.8 |
| 17.62 to 18.60 | 92.4 |
| 18.60 to 19.58 | 21.2 |

| Mean free path up to (nm) | Share of the particle conductivity |
| --- | --- |
| 0.24 | 1.6% |
| 0.48 | 8.3% |
| 0.96 | 20.6% |
| 1.9 | 36.1% |
| 3.9 | 50.8% |
| 7.7 | 71.0% |
| 15 | 83.6% |
| 31 | 96.8% |

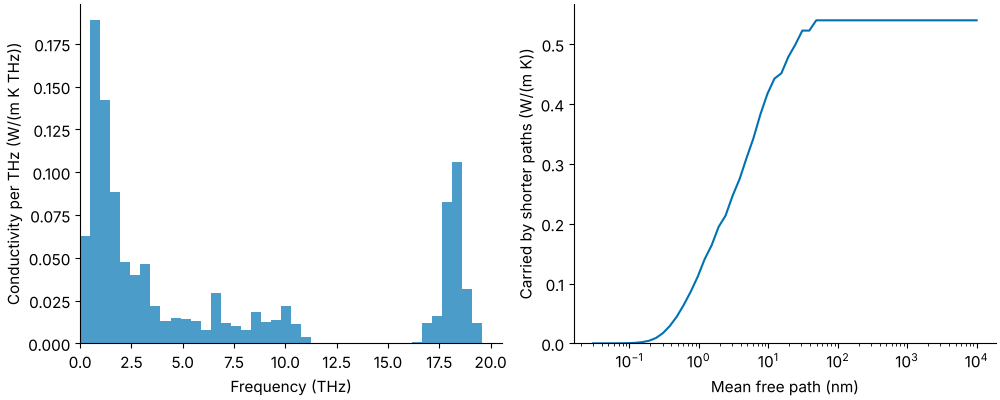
Which phonons of S3 carry the particle part of the conductivity at 300 K, by frequency (left) and accumulated over mean free path (right). Half of it comes from under 2.7 THz, and half from paths shorter than 3.8 nm.

Walls a distance L apart add a rate of about v/L to each mode. This is the mean conductivity with them, taking the terms between branches as unchanged, beside that of an isotopically pure crystal.

| T (K) | Large crystal | L = 10 nm | L = 30 nm | L = 100 nm | L = 1,000 nm | No isotopes |
| --- | --- | --- | --- | --- | --- | --- |
| 100 | 1.47 | 0.840 | 1.07 | 1.27 | 1.44 | 1.47 |
| 300 | 0.999 | 0.830 | 0.912 | 0.965 | 0.995 | 1.000 |
| 600 | 0.794 | 0.724 | 0.762 | 0.783 | 0.793 | 0.794 |

#### Convergence

At 300 K, as means over directions in W/(m K):

| Run | Wave vectors | Range of the constants (Å) | As particles | Between branches | Total |
| --- | --- | --- | --- | --- | --- |
| Main | 48 | 5.69 | 0.540 | 0.460 | 0.999 |
| Coarser mesh | 24 | 5.69 | 0.463 | 0.480 | 0.944 |
| Coarser mesh and shorter range | 24 | 4.67 | 0.526 | 0.481 | 1.008 |

The conductivity of S3 by mesh, at 300 K in W/(m K):

| Run | Wave vectors | Of those, on the line through Γ along the cell's longest repeat | Along that repeat | Along a | Along b | Along c | Mean | Largest share of the particle part in one mode and its images |
| --- | --- | --- | --- | --- | --- | --- | --- | --- |
| Main | 48 | 1 | 0.538 | 1.48 | 0.975 | 0.539 | 0.999 | 3% |
| Second run | 105 | 3 | 0.660 | 1.48 | 0.998 | 0.662 | 1.05 | 5% |

The runs' differences give an error bar on the mean at 300 K. Where the finer mesh gives more, what a mesh misses is taken to go as its spacing.

| Source | Arithmetic | Change (W/(m K)) |
| --- | --- | --- |
| Mesh, carried on to an endless one | (0.999 − 0.944)/(∛(48/24) − 1) | 0.212 |
| Range of the constants | 1.008 − 0.944 | 0.064 |

The root of the sum of their squares is 0.221 W/(m K).

A finite mesh misses the longest sound waves, and relaxation times treat collisions that keep the crystal momentum as if they resisted the flow. Both tend to make the value too low, and leaving out four-phonon scattering and defects makes it too high.

### The polymorph's values

At 300 K the mean is 1.00 ± 0.22 W/(m K). That bar is the mean's alone, and covers the mesh and the range of the third-order constants, but those constants weren't tested against DFT for S3. It doesn't cover the harmonic supercell's size, four-phonon scattering, the shift of frequencies with temperature or defects, which may matter more.

At 300 K S3 conducts 1.48, 0.975 and 0.539 W/(m K) along its conventional axes a, b and c. Half of its particle part comes from mean free paths under 3.8 nm, and grains of 30 nm would bring the mean down to 0.912 W/(m K).



## Powder patterns and thermal motion of polymorph S3

DFT here is VASP in r²SCAN+rVV10.

The phonons here are calculated in the learned interatomic potential that was used for the structure search.

A powder pattern is how a laboratory would recognise the phase. The lines' places follow from the cell by Bragg's law, λ = 2d sin θ, and their strengths from the structure factor F = Σ f·exp(−2π² g·U·g)·exp(2πi g·r), summed over the atoms. Here g is the reciprocal vector of length 1/d, r an atom's place, U its tensor of mean square displacements, and f its scattering strength. For X-rays f starts at the atomic number and falls with sin θ/λ, and for neutrons it's a fixed length, which doesn't grow with the atomic number. Both come from standard tables for neutral, natural atoms. The wavelength is set to λ = 1.5406 Å (copper Kα₁) throughout.

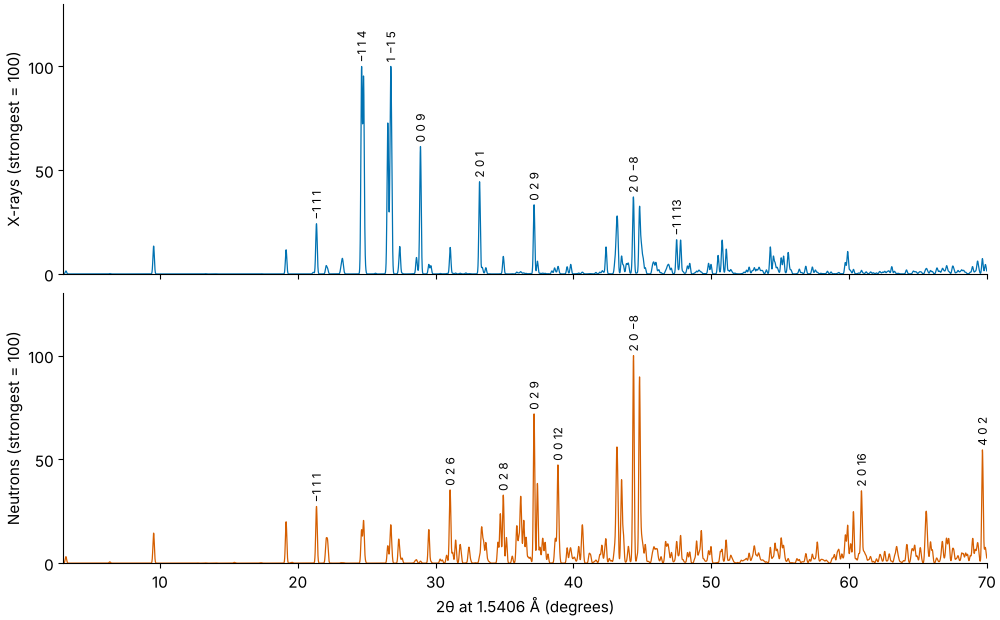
The calculated powder pattern of S3, for X-rays (top) and neutrons (bottom). Lines are given a full width of 0.12°, and some strong peaks are labelled, in the conventional cell of S3, by the reflection that adds the most at their top.

### Polymorph S3

DFT's static cell, in P1, has a = 5.365, b = 6.612 and c = 27.881 Å, with α = 83.3°, β = 85.0° and γ = 90.0°. The thermal strain comes from the learned potential's phonons in twelve strained cells. To first order it is the elastic compliance times Σ E·γ/V, where E is a mode's energy with its zero-point part, γ its Grüneisen tensor and V the volume. At 300 K that gives 0.53%, 1.33% and 0.80% along a, b and c. The cell then has a = 5.394, b = 6.699 and c = 28.104 Å, with α = 82.8°, β = 85.0° and γ = 90.0°, which is 2.6% larger in volume. The fractional coordinates are left as DFT's.

#### Thermal motion

An atom of mass m has U = Σ E·e·e*/(m·ω²), averaged over the mesh's wave vectors and summed over the branches, where E is a mode's energy with its zero-point part and e the atom's part of its eigenvector. These come from the learned potential's harmonic phonons, on a mesh of 12×10×2. A finite mesh misses a little of the longest waves' motion. At 300 K the distinct sites have the following, in Å², with B = 8π²U for the mean.

| Element and Wyckoff letter | x | y | z | Least U | Middle | Greatest | Mean U | B |
| --- | --- | --- | --- | --- | --- | --- | --- | --- |
| F a | 0.8147 | 0.5652 | 0.5410 | 0.0110 | 0.0191 | 0.0290 | 0.0197 | 1.55 |
| F a | 0.3126 | 0.0559 | 0.5481 | 0.0107 | 0.0198 | 0.0245 | 0.0183 | 1.45 |
| F a | 0.0241 | 0.6559 | 0.6279 | 0.0110 | 0.0159 | 0.0163 | 0.0144 | 1.14 |
| F a | 0.6372 | 0.2372 | 0.3764 | 0.0117 | 0.0155 | 0.0163 | 0.0145 | 1.14 |
| F a | 0.9053 | 0.9090 | 0.3361 | 0.0097 | 0.0108 | 0.0182 | 0.0129 | 1.02 |
| F a | 0.8077 | 0.0565 | 0.5481 | 0.0110 | 0.0195 | 0.0245 | 0.0183 | 1.45 |
| F a | 0.3491 | 0.8408 | 0.4558 | 0.0108 | 0.0204 | 0.0248 | 0.0187 | 1.47 |
| F a | 0.3500 | 0.3318 | 0.4631 | 0.0112 | 0.0186 | 0.0283 | 0.0194 | 1.53 |
| F a | 0.1362 | 0.5368 | 0.3784 | 0.0113 | 0.0148 | 0.0170 | 0.0144 | 1.14 |
| F a | 0.4054 | 0.9040 | 0.3361 | 0.0095 | 0.0109 | 0.0182 | 0.0129 | 1.01 |
| F a | 0.8470 | 0.3323 | 0.4631 | 0.0108 | 0.0189 | 0.0285 | 0.0194 | 1.53 |
| F a | 0.8539 | 0.8409 | 0.4559 | 0.0112 | 0.0199 | 0.0247 | 0.0186 | 1.47 |
| F a | 0.5247 | 0.3635 | 0.6266 | 0.0108 | 0.0151 | 0.0172 | 0.0144 | 1.13 |
| F a | 0.3117 | 0.5652 | 0.5409 | 0.0114 | 0.0188 | 0.0290 | 0.0197 | 1.56 |
| F a | 0.4814 | 0.5869 | 0.2036 | 0.0127 | 0.0203 | 0.0639 | 0.0323 | 2.55 |
| F a | 0.9825 | 0.3599 | 0.2036 | 0.0128 | 0.0203 | 0.0601 | 0.0311 | 2.45 |
| F a | 0.6821 | 0.5617 | 0.2977 | 0.0125 | 0.0151 | 0.0199 | 0.0158 | 1.25 |
| F a | 0.1778 | 0.4325 | 0.1121 | 0.0124 | 0.0245 | 0.0254 | 0.0208 | 1.64 |
| F a | 0.8754 | 0.2452 | 0.9560 | 0.0118 | 0.0152 | 0.0171 | 0.0147 | 1.16 |
| F a | 0.3335 | 0.0492 | 0.2213 | 0.0124 | 0.0246 | 0.0254 | 0.0208 | 1.64 |
| F a | 0.8298 | 0.9192 | 0.0360 | 0.0124 | 0.0149 | 0.0197 | 0.0156 | 1.24 |
| F a | 0.5290 | 0.1222 | 0.1298 | 0.0129 | 0.0203 | 0.0592 | 0.0308 | 2.43 |
| F a | 0.6777 | 0.6019 | 0.1123 | 0.0124 | 0.0244 | 0.0254 | 0.0207 | 1.64 |
| F a | 0.0300 | 0.8951 | 0.1299 | 0.0126 | 0.0203 | 0.0618 | 0.0316 | 2.49 |
| F a | 0.6062 | 0.5701 | 0.9973 | 0.0096 | 0.0108 | 0.0181 | 0.0128 | 1.01 |
| F a | 0.3300 | 0.1898 | 0.0353 | 0.0123 | 0.0152 | 0.0199 | 0.0158 | 1.25 |
| F a | 0.1818 | 0.2913 | 0.2980 | 0.0123 | 0.0152 | 0.0198 | 0.0158 | 1.24 |
| F a | 0.8341 | 0.8796 | 0.2212 | 0.0124 | 0.0244 | 0.0256 | 0.0208 | 1.64 |
| F a | 0.1661 | 0.6502 | 0.8768 | 0.0109 | 0.0218 | 0.0228 | 0.0185 | 1.46 |
| F a | 0.6629 | 0.1312 | 0.8713 | 0.0102 | 0.0178 | 0.0275 | 0.0185 | 1.46 |
| F a | 0.3753 | 0.9442 | 0.9564 | 0.0111 | 0.0151 | 0.0160 | 0.0141 | 1.11 |
| F a | 0.9877 | 0.3219 | 0.7080 | 0.0114 | 0.0155 | 0.0172 | 0.0147 | 1.16 |
| F a | 0.2566 | 0.9914 | 0.6675 | 0.0094 | 0.0102 | 0.0172 | 0.0122 | 0.97 |
| F a | 0.1650 | 0.1321 | 0.8713 | 0.0106 | 0.0174 | 0.0274 | 0.0184 | 1.46 |
| F a | 0.6961 | 0.9136 | 0.7877 | 0.0108 | 0.0218 | 0.0227 | 0.0184 | 1.46 |
| F a | 0.6975 | 0.4316 | 0.7930 | 0.0106 | 0.0174 | 0.0279 | 0.0186 | 1.47 |
| F a | 0.4880 | 0.6154 | 0.7072 | 0.0105 | 0.0155 | 0.0163 | 0.0141 | 1.11 |
| F a | 0.7557 | 0.9915 | 0.6675 | 0.0094 | 0.0102 | 0.0172 | 0.0122 | 0.97 |
| F a | 0.1999 | 0.4326 | 0.7930 | 0.0103 | 0.0177 | 0.0279 | 0.0186 | 1.47 |
| F a | 0.2070 | 0.9142 | 0.7878 | 0.0112 | 0.0215 | 0.0226 | 0.0184 | 1.46 |
| F a | 0.1074 | 0.5751 | 0.9973 | 0.0095 | 0.0108 | 0.0181 | 0.0128 | 1.01 |
| F a | 0.6555 | 0.6495 | 0.8768 | 0.0113 | 0.0214 | 0.0228 | 0.0185 | 1.46 |
| Ba a | 0.6322 | 0.6217 | 0.3895 | 0.0085 | 0.0089 | 0.0099 | 0.0091 | 0.72 |
| Ba a | 0.1323 | 0.1397 | 0.3894 | 0.0084 | 0.0090 | 0.0099 | 0.0091 | 0.72 |
| Ba a | 0.0301 | 0.2731 | 0.6147 | 0.0084 | 0.0085 | 0.0094 | 0.0088 | 0.69 |
| Ba a | 0.5300 | 0.7589 | 0.6148 | 0.0079 | 0.0088 | 0.0093 | 0.0087 | 0.69 |
| Ba a | 0.3341 | 0.7998 | 0.0498 | 0.0088 | 0.0093 | 0.0108 | 0.0096 | 0.76 |
| Ba a | 0.8342 | 0.2954 | 0.0497 | 0.0089 | 0.0092 | 0.0111 | 0.0097 | 0.77 |
| Ba a | 0.6779 | 0.1852 | 0.2835 | 0.0088 | 0.0092 | 0.0111 | 0.0097 | 0.77 |
| Ba a | 0.1777 | 0.6807 | 0.2838 | 0.0089 | 0.0094 | 0.0109 | 0.0098 | 0.77 |
| Ba a | 0.9823 | 0.7081 | 0.7199 | 0.0084 | 0.0085 | 0.0088 | 0.0086 | 0.68 |
| Ba a | 0.4820 | 0.2214 | 0.7205 | 0.0081 | 0.0088 | 0.0097 | 0.0089 | 0.70 |
| Ba a | 0.3800 | 0.3402 | 0.9435 | 0.0085 | 0.0090 | 0.0101 | 0.0092 | 0.72 |
| Ba a | 0.8796 | 0.8575 | 0.9445 | 0.0086 | 0.0088 | 0.0094 | 0.0089 | 0.71 |
| Au a | 0.5795 | 0.1955 | 0.5052 | 0.0088 | 0.0092 | 0.0140 | 0.0106 | 0.84 |
| Au a | 0.0822 | 0.7015 | 0.4987 | 0.0089 | 0.0093 | 0.0142 | 0.0108 | 0.85 |
| Au a | 0.2557 | 0.2409 | 0.1667 | 0.0099 | 0.0119 | 0.0150 | 0.0123 | 0.97 |
| Au a | 0.7558 | 0.7409 | 0.1667 | 0.0100 | 0.0118 | 0.0151 | 0.0123 | 0.97 |
| Au a | 0.9313 | 0.2820 | 0.8322 | 0.0081 | 0.0085 | 0.0141 | 0.0103 | 0.81 |
| Au a | 0.4312 | 0.7819 | 0.8323 | 0.0089 | 0.0094 | 0.0127 | 0.0104 | 0.82 |

| T (K) | Mean U of F | Mean U of Ba | Mean U of Au |
| --- | --- | --- | --- |
| 0 | 0.0046 | 0.0014 | 0.0013 |
| 100 | 0.0076 | 0.0033 | 0.0039 |
| 200 | 0.0126 | 0.0062 | 0.0075 |
| 300 | 0.0182 | 0.0092 | 0.0111 |
| 400 | 0.0238 | 0.0122 | 0.0148 |
| 600 | 0.0353 | 0.0182 | 0.0221 |
| 900 | 0.0527 | 0.0272 | 0.0331 |

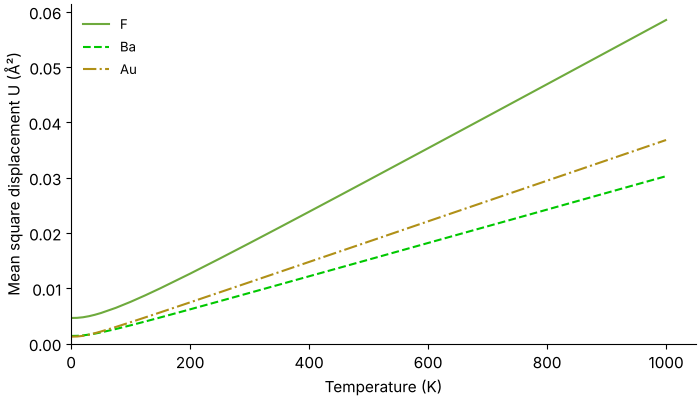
The harmonic mean square displacement along one direction in S3, averaged over directions and over each element's atoms. What remains at 0 K is zero-point motion.

#### The strongest X-ray line, worked through

For −1 1 4, d = 3.6114 Å, so 2θ = 24.63° and sin θ/λ = 0.1385 per Å. Each element's sum is over its atoms in the calculated cell of 60, and holds their phases and thermal factors.

| Element | f (electrons) | Sum, real part | Imaginary part |
| --- | --- | --- | --- |
| F | 7.75 | 4.547 | 6.426 |
| Ba | 48.59 | −6.355 | −8.993 |
| Au | 72.32 | −3.361 | −4.778 |

Adding f times each sum gives |F| = 896.5 electrons. The line's strength is |F|² times the number of equivalent reflections, 2, times the Lorentz and polarisation factor (1 + cos²2θ)/(sin²θ·cos θ) = 41.1. Neutrons have the same form without the factor 1 + cos²2θ.

#### Lines

From 2θ = 3.1° to 70°, 383 distinct reflections reach 1% of the strongest for X-rays or for neutrons. These are the 150 strongest. Reflections that overlap are listed apart.

| h k l | d (Å) | 2θ (°) | Equivalents | X-ray F (electrons) | X-ray strength (strongest = 100) | Neutron F (fm) | Neutron strength (strongest = 100) |
| --- | --- | --- | --- | --- | --- | --- | --- |
| 0 0 3 | 9.2583 | 9.55 | 2 | 127.1 | 14.0 | 21.5 | 16.4 |
| 0 0 6 | 4.6292 | 19.16 | 2 | 240.5 | 12.1 | 50.3 | 22.6 |
| −1 1 1 | 4.1592 | 21.35 | 2 | 284.0 | 13.5 | 46.1 | 15.4 |
| 1 1 2 | 4.1535 | 21.38 | 2 | 270.3 | 12.2 | 45.6 | 15.0 |
| 1 1 −1 | 4.0264 | 22.06 | 2 | 154.1 | 3.7 | 39.2 | 10.4 |
| 1 −1 2 | 4.0073 | 22.17 | 2 | 126.6 | 2.5 | 40.6 | 11.1 |
| 1 1 4 | 3.8222 | 23.25 | 2 | 210.9 | 6.2 | 5.5 | 0.2 |
| −1 1 4 | 3.6114 | 24.63 | 2 | 896.5 | 100.0 | 55.9 | 17.2 |
| 1 1 −3 | 3.6008 | 24.70 | 2 | 232.0 | 6.7 | 11.2 | 0.7 |
| 1 1 5 | 3.5903 | 24.78 | 2 | 877.0 | 94.5 | 62.9 | 21.5 |
| 1 −1 4 | 3.5757 | 24.88 | 2 | 188.8 | 4.3 | 16.1 | 1.4 |
| 1 1 −4 | 3.3570 | 26.53 | 2 | 808.4 | 69.5 | 42.9 | 8.8 |
| 0 2 1 | 3.3496 | 26.59 | 2 | 296.3 | 9.3 | 13.8 | 0.9 |
| 1 −1 5 | 3.3321 | 26.73 | 2 | 867.7 | 78.8 | 56.8 | 15.2 |
| 0 2 0 | 3.3231 | 26.81 | 2 | 684.1 | 48.7 | 39.2 | 7.2 |
| 0 2 3 | 3.2609 | 27.33 | 2 | 134.4 | 1.8 | 52.6 | 12.4 |
| 0 2 −1 | 3.2516 | 27.41 | 2 | 359.5 | 12.8 | 10.2 | 0.5 |
| 1 1 −5 | 3.1169 | 28.62 | 2 | 299.7 | 8.1 | 20.6 | 1.8 |
| 0 0 9 | 3.0861 | 28.91 | 2 | 839.8 | 62.5 | 16.5 | 1.1 |
| 0 2 5 | 3.0244 | 29.51 | 2 | 236.5 | 4.7 | 68.6 | 18.3 |
| −1 1 7 | 2.9004 | 30.80 | 2 | 52.9 | 0.2 | 34.6 | 4.3 |
| 1 1 8 | 2.8804 | 31.02 | 2 | 103.9 | 0.8 | 55.3 | 10.8 |
| 0 2 6 | 2.8765 | 31.07 | 2 | 409.2 | 12.7 | 94.9 | 31.8 |
| 0 2 −4 | 2.8606 | 31.24 | 2 | 65.0 | 0.3 | 40.2 | 5.6 |
| 1 2 2 | 2.8429 | 31.44 | 2 | 34.9 | 0.1 | 35.7 | 4.4 |
| 1 −2 0 | 2.8393 | 31.48 | 2 | 39.0 | 0.1 | 36.3 | 4.5 |
| −1 2 3 | 2.7624 | 32.38 | 2 | 29.3 | 0.1 | 36.2 | 4.3 |
| 1 2 −1 | 2.7572 | 32.45 | 2 | 29.8 | 0.1 | 37.9 | 4.7 |
| 2 0 1 | 2.6968 | 33.19 | 2 | 837.8 | 46.2 | 32.9 | 3.4 |
| 0 1 10 | 2.6858 | 33.33 | 2 | 103.4 | 0.7 | 56.9 | 10.0 |
| 0 1 −9 | 2.6735 | 33.49 | 2 | 58.6 | 0.2 | 54.1 | 9.0 |
| 1 −1 8 | 2.6612 | 33.65 | 2 | 220.8 | 3.1 | 60.1 | 11.0 |
| 2 0 −2 | 2.5957 | 34.53 | 2 | 11.4 | 0.0 | 59.3 | 10.2 |
| 2 0 4 | 2.5827 | 34.71 | 2 | 1.7 | 0.0 | 90.5 | 23.6 |
| 0 2 8 | 2.5675 | 34.92 | 2 | 386.1 | 8.8 | 113.2 | 36.4 |
| 0 2 −6 | 2.5517 | 35.14 | 2 | 33.0 | 0.1 | 70.6 | 14.0 |
| 2 1 1 | 2.5006 | 35.88 | 2 | 72.9 | 0.3 | 54.3 | 8.0 |
| 2 −1 0 | 2.4997 | 35.90 | 2 | 74.6 | 0.3 | 54.6 | 8.0 |
| 1 1 −8 | 2.4915 | 36.02 | 2 | 76.2 | 0.3 | 43.5 | 5.1 |
| −1 2 6 | 2.4893 | 36.05 | 2 | 49.1 | 0.1 | 55.0 | 8.1 |
| −2 1 1 | 2.4821 | 36.16 | 2 | 79.8 | 0.3 | 60.4 | 9.7 |
| 2 1 0 | 2.4819 | 36.16 | 2 | 75.5 | 0.3 | 58.3 | 9.1 |
| 1 2 7 | 2.4802 | 36.19 | 2 | 51.2 | 0.1 | 56.4 | 8.5 |
| 1 2 −4 | 2.4793 | 36.20 | 2 | 53.2 | 0.2 | 53.9 | 7.7 |
| 1 −2 5 | 2.4676 | 36.38 | 2 | 56.2 | 0.2 | 56.1 | 8.3 |
| 0 1 11 | 2.4657 | 36.41 | 2 | 82.5 | 0.4 | 77.3 | 15.7 |
| 0 1 −10 | 2.4551 | 36.57 | 2 | 74.6 | 0.3 | 73.2 | 14.0 |
| 0 2 9 | 2.4182 | 37.15 | 2 | 820.6 | 34.7 | 178.4 | 80.8 |
| 0 2 −7 | 2.4031 | 37.39 | 2 | 355.8 | 6.4 | 131.8 | 43.6 |
| −2 1 3 | 2.3929 | 37.56 | 2 | 51.6 | 0.1 | 43.5 | 4.7 |
| 2 1 −2 | 2.3909 | 37.59 | 2 | 61.7 | 0.2 | 41.8 | 4.3 |
| 2 1 5 | 2.3823 | 37.73 | 2 | 50.9 | 0.1 | 44.1 | 4.8 |
| −1 2 7 | 2.3791 | 37.78 | 2 | 58.1 | 0.2 | 51.6 | 6.5 |
| 2 −1 4 | 2.3778 | 37.80 | 2 | 60.8 | 0.2 | 42.5 | 4.4 |
| 1 2 8 | 2.3695 | 37.94 | 2 | 46.2 | 0.1 | 42.5 | 4.4 |
| 1 2 −5 | 2.3686 | 37.96 | 2 | 60.5 | 0.2 | 53.3 | 6.9 |
| 1 −2 6 | 2.3567 | 38.16 | 2 | 51.0 | 0.1 | 45.4 | 5.0 |
| −2 1 4 | 2.3268 | 38.67 | 2 | 68.8 | 0.2 | 52.7 | 6.6 |
| 2 1 −3 | 2.3242 | 38.71 | 2 | 72.6 | 0.2 | 54.4 | 7.0 |
| 0 0 12 | 2.3146 | 38.88 | 2 | 116.4 | 0.6 | 138.5 | 44.9 |
| 2 1 6 | 2.3140 | 38.89 | 2 | 72.9 | 0.2 | 55.5 | 7.2 |
| 2 −1 5 | 2.3091 | 38.97 | 2 | 77.1 | 0.3 | 56.8 | 7.5 |
| 0 2 10 | 2.2768 | 39.55 | 2 | 282.9 | 3.6 | 51.0 | 5.9 |
| 0 2 −8 | 2.2626 | 39.81 | 2 | 327.8 | 4.7 | 56.1 | 7.1 |
| 0 3 3 | 2.2187 | 40.63 | 2 | 118.3 | 0.6 | 79.3 | 13.6 |
| 0 3 0 | 2.2154 | 40.69 | 2 | 102.2 | 0.4 | 70.1 | 10.6 |
| 0 3 4 | 2.1920 | 41.15 | 2 | 63.6 | 0.2 | 47.5 | 4.8 |
| 1 2 10 | 2.1468 | 42.05 | 2 | 27.6 | 0.0 | 46.5 | 4.4 |
| 1 −2 8 | 2.1347 | 42.31 | 2 | 30.5 | 0.0 | 47.4 | 4.5 |
| 0 2 −9 | 2.1315 | 42.37 | 2 | 593.1 | 13.5 | 72.8 | 10.6 |
| 2 2 2 | 2.1014 | 43.01 | 2 | 313.2 | 3.6 | 49.5 | 4.8 |
| 2 2 1 | 2.0960 | 43.12 | 2 | 609.2 | 13.7 | 102.2 | 20.3 |
| −2 2 1 | 2.0955 | 43.13 | 2 | 209.8 | 1.6 | 62.5 | 7.6 |
| 2 2 3 | 2.0949 | 43.15 | 2 | 309.8 | 3.5 | 94.3 | 17.3 |
| 2 −2 1 | 2.0920 | 43.21 | 2 | 751.3 | 20.8 | 137.1 | 36.4 |
| −2 2 2 | 2.0796 | 43.48 | 2 | 58.2 | 0.1 | 81.5 | 12.7 |
| 2 2 0 | 2.0788 | 43.50 | 2 | 488.2 | 8.6 | 122.0 | 28.5 |
| 2 2 4 | 2.0768 | 43.54 | 2 | 42.0 | 0.1 | 50.7 | 4.9 |
| 2 −2 2 | 2.0727 | 43.63 | 2 | 340.8 | 4.2 | 87.0 | 14.4 |
| 1 3 1 | 2.0578 | 43.97 | 2 | 271.7 | 2.6 | 52.1 | 5.1 |
| 1 −3 0 | 2.0556 | 44.02 | 2 | 272.0 | 2.6 | 52.5 | 5.2 |
| −1 3 3 | 2.0430 | 44.30 | 2 | 371.3 | 4.8 | 61.6 | 7.0 |
| 1 3 4 | 2.0421 | 44.32 | 2 | 415.5 | 6.0 | 68.3 | 8.6 |
| 2 0 −8 | 2.0401 | 44.37 | 2 | 948.8 | 31.2 | 232.1 | 99.7 |
| 2 0 10 | 2.0214 | 44.80 | 2 | 972.9 | 32.1 | 234.5 | 100.0 |
| −1 3 4 | 2.0173 | 44.90 | 2 | 488.2 | 8.0 | 61.5 | 6.9 |
| 1 3 5 | 2.0154 | 44.94 | 2 | 421.4 | 6.0 | 52.8 | 5.0 |
| 2 2 −2 | 2.0132 | 44.99 | 2 | 270.7 | 2.5 | 57.4 | 5.9 |
| 0 2 −10 | 2.0102 | 45.06 | 2 | 418.8 | 5.9 | 51.6 | 4.8 |
| 2 −2 4 | 2.0037 | 45.22 | 2 | 304.6 | 3.1 | 75.3 | 10.1 |
| 1 3 −2 | 1.9771 | 45.86 | 2 | 337.8 | 3.7 | 58.4 | 6.0 |
| 1 −3 3 | 1.9722 | 45.98 | 2 | 318.3 | 3.2 | 56.0 | 5.4 |
| 2 2 −3 | 1.9677 | 46.09 | 2 | 165.6 | 0.9 | 60.9 | 6.4 |
| 2 0 −9 | 1.9439 | 46.69 | 2 | 217.1 | 1.5 | 80.6 | 11.0 |
| −1 3 6 | 1.9396 | 46.80 | 2 | 300.5 | 2.8 | 57.2 | 5.5 |
| 1 3 7 | 1.9360 | 46.89 | 2 | 327.1 | 3.3 | 58.8 | 5.8 |
| −1 1 13 | 1.9129 | 47.49 | 2 | 755.6 | 17.0 | 78.3 | 10.1 |
| 1 1 14 | 1.9020 | 47.78 | 2 | 759.6 | 16.9 | 95.0 | 14.7 |
| 1 3 −4 | 1.8834 | 48.28 | 2 | 367.8 | 3.9 | 59.7 | 5.7 |
| 1 −3 5 | 1.8775 | 48.44 | 2 | 431.3 | 5.3 | 61.8 | 6.1 |
| 2 2 −5 | 1.8596 | 48.94 | 2 | 222.8 | 1.4 | 87.6 | 12.0 |
| 2 −2 7 | 1.8474 | 49.29 | 2 | 180.0 | 0.9 | 104.6 | 16.9 |
| 1 3 −5 | 1.8293 | 49.81 | 2 | 444.5 | 5.3 | 60.5 | 5.6 |
| 1 −3 6 | 1.8232 | 49.99 | 2 | 423.0 | 4.7 | 70.8 | 7.6 |
| −2 2 8 | 1.8057 | 50.50 | 2 | 583.5 | 8.8 | 2.2 | 0.0 |
| 2 2 −6 | 1.8004 | 50.66 | 2 | 138.9 | 0.5 | 63.4 | 5.9 |
| 1 1 −13 | 1.7964 | 50.78 | 2 | 641.1 | 10.5 | 66.6 | 6.5 |
| 2 2 10 | 1.7951 | 50.82 | 2 | 509.5 | 6.6 | 4.0 | 0.0 |
| 1 −1 14 | 1.7861 | 51.10 | 2 | 699.5 | 12.3 | 83.5 | 10.1 |
| −1 3 10 | 1.7223 | 53.13 | 2 | 357.2 | 2.9 | 76.8 | 8.0 |
| −3 1 3 | 1.6884 | 54.29 | 2 | 726.4 | 11.6 | 72.9 | 7.0 |
| 3 1 6 | 1.6819 | 54.51 | 2 | 624.2 | 8.5 | 33.7 | 1.5 |
| 2 2 −8 | 1.6785 | 54.63 | 2 | 488.9 | 5.2 | 89.7 | 10.5 |
| 0 4 2 | 1.6748 | 54.77 | 2 | 342.3 | 2.5 | 66.3 | 5.7 |
| 2 −2 10 | 1.6660 | 55.08 | 2 | 604.2 | 7.7 | 96.5 | 12.0 |
| 3 1 −3 | 1.6611 | 55.25 | 2 | 619.2 | 8.1 | 70.3 | 6.3 |
| 3 −1 6 | 1.6520 | 55.59 | 2 | 688.9 | 9.9 | 40.4 | 2.1 |
| 2 2 −9 | 1.6179 | 56.86 | 2 | 429.7 | 3.6 | 60.8 | 4.5 |
| −3 1 6 | 1.5967 | 57.69 | 2 | 56.8 | 0.1 | 65.9 | 5.2 |
| 3 1 −6 | 1.5579 | 59.27 | 2 | 184.2 | 0.6 | 69.9 | 5.6 |
| −1 3 13 | 1.5471 | 59.72 | 2 | 474.1 | 4.0 | 86.6 | 8.5 |
| 0 0 18 | 1.5431 | 59.89 | 2 | 713.6 | 8.9 | 123.5 | 17.3 |
| 0 2 −15 | 1.5373 | 60.14 | 2 | 207.3 | 0.7 | 82.2 | 7.6 |
| 2 0 −14 | 1.5332 | 60.32 | 2 | 327.2 | 1.8 | 155.5 | 27.0 |
| 2 0 16 | 1.5199 | 60.90 | 2 | 320.1 | 1.7 | 186.3 | 38.3 |
| 0 2 −16 | 1.4648 | 63.45 | 2 | 100.6 | 0.2 | 77.2 | 6.2 |
| −2 2 14 | 1.4502 | 64.17 | 2 | 355.2 | 1.9 | 77.5 | 6.1 |
| 0 4 12 | 1.4382 | 64.77 | 2 | 215.8 | 0.7 | 93.5 | 8.8 |
| 0 4 −8 | 1.4303 | 65.17 | 2 | 219.2 | 0.7 | 84.7 | 7.2 |
| 2 4 3 | 1.4233 | 65.53 | 2 | 180.9 | 0.5 | 98.0 | 9.5 |
| −2 4 1 | 1.4222 | 65.59 | 2 | 176.5 | 0.4 | 98.5 | 9.6 |
| 2 4 4 | 1.4215 | 65.63 | 2 | 241.1 | 0.8 | 68.0 | 4.6 |
| 2 4 2 | 1.4214 | 65.63 | 2 | 214.4 | 0.7 | 80.1 | 6.3 |
| −2 4 2 | 1.4211 | 65.64 | 2 | 201.7 | 0.6 | 80.0 | 6.3 |
| 2 −4 0 | 1.4196 | 65.72 | 2 | 246.6 | 0.9 | 65.9 | 4.3 |
| 2 4 5 | 1.4159 | 65.92 | 2 | 262.9 | 1.0 | 75.4 | 5.6 |
| 2 −4 1 | 1.4134 | 66.05 | 2 | 288.9 | 1.2 | 84.0 | 6.9 |
| 0 4 13 | 1.3998 | 66.78 | 2 | 173.1 | 0.4 | 76.5 | 5.6 |
| 0 4 −9 | 1.3917 | 67.22 | 2 | 190.3 | 0.5 | 78.0 | 5.8 |
| 2 −4 3 | 1.3905 | 67.28 | 2 | 207.8 | 0.6 | 69.3 | 4.6 |
| 3 3 6 | 1.3845 | 67.61 | 2 | 311.9 | 1.3 | 74.6 | 5.3 |
| 3 −3 4 | 1.3693 | 68.47 | 2 | 249.4 | 0.8 | 75.0 | 5.2 |
| −2 3 13 | 1.3669 | 68.60 | 2 | 91.4 | 0.1 | 70.6 | 4.6 |
| 2 4 −3 | 1.3603 | 68.98 | 2 | 262.9 | 0.9 | 82.5 | 6.3 |
| 3 3 8 | 1.3574 | 69.15 | 2 | 297.4 | 1.1 | 85.3 | 6.7 |
| −3 1 12 | 1.3544 | 69.32 | 2 | 628.5 | 5.1 | 80.3 | 5.9 |
| 4 0 2 | 1.3484 | 69.68 | 2 | 764.7 | 7.4 | 251.7 | 57.7 |
| 4 0 1 | 1.3474 | 69.74 | 2 | 182.5 | 0.4 | 85.3 | 6.6 |
| −2 2 16 | 1.3453 | 69.86 | 2 | 142.6 | 0.3 | 68.0 | 4.2 |
| 2 0 −17 | 1.3447 | 69.90 | 2 | 584.3 | 4.3 | 60.1 | 3.3 |

### Limits

As a test, six supercells were drawn from the harmonic phonons' own distribution of displacements, with zero-point motion. This is the rms force that the harmonic constants miss in them, as a share of the whole, at the first of 100, 300 and 600 K where it passes 40%. A large share need not shift an element's mean frequency much.

| T (K) | All atoms of S3 | F | Ba | Au |
| --- | --- | --- | --- | --- |
| 600 | 38% | 41% | 44% | 29% |

Texture, absorption, anomalous scattering and diffuse scattering are left out. For Ba in S3 44% of the rms force isn't harmonic at 600 K, so that element's motion is rough from there. No separate long-range electric term is added to the phonons, so the splitting of longitudinal from transverse optical modes is missing at Γ and rough near it.
